# Simulated properties of CeCr2AgO8, polymorph F1

The nominal charges in CeCr2AgO8 are Ce +3, Cr +6, Ag +1 and O -2. A structure search gave the polymorphs and their orderings their names. “The learned potential” is the interatomic potential of that search. Our DFT code, like VASP, is a plane-wave DFT code. r²SCAN+EpsX is a hybrid whose share of exact exchange is set by the crystal's calculated ε∞. These logs supplement a report on the compound, whose other calculations supply the inputs that aren't derived here.

F1-1, one ordering of polymorph F1, as partly relaxed in r²SCAN+rVV10 with no U, in fractional coordinates:
P-1; a 6.784, b 6.887, c 7.190, α 89.7, β 89.7, γ 63.0
Ce 2i 0.001 0.250 0.864
Cr 2i 0.498 0.752 0.880
Cr 2i 0.000 0.749 0.629
Ag 2i 0.501 0.249 0.617
O 2i 0.134 0.273 0.556
O 2i 0.258 0.650 0.571
O 2i 0.515 0.887 0.702
O 2i 0.896 0.009 0.684
O 2i 0.363 0.228 0.940
O 2i 0.984 0.611 0.821
O 2i 0.226 0.865 0.941
O 2i 0.610 0.491 0.822
Ce has 8 O at 2.42–2.48 Å; Cr has 4 O at 1.61–1.70 Å; Ag has 8 O at 2.45–2.58 Å.
By those neighbours, the Ce polyhedra share edges with one another and form chains; no two Cr share an anion; the Ag polyhedra share edges with one another and form chains. All the bonds between cations and anions together form a three-dimensional network.

A calculation below may use another cell or other axes, or relax the structure again.

## Magnetism of CeCr2AgO8, polymorph F1

These runs look for the magnetic ground state. They fix a Hubbard U, try several fillings of the open shells, and go on to compare spin orders where there are any to compare.

Starting structure, polymorph F1 (state F1-1), from a relaxation in r²SCAN+rVV10 that didn't meet its tolerances
atoms  volume (Å³ an atom)
24     12.474

Our DFT code, linear response in r²SCAN+U, polymorph F1, in a first state, with U in = Ce 4.0 eV, cell repeated 1×1×1
Crystal: 24 atoms, lattice volume = 299.365 Å³
Ce (atom 22 and its equivalents): n₀ = 1.1401, χ₀ = -0.0378 eV⁻¹, χ = -0.0325 eV⁻¹, U = 4.289 eV

Our DFT code, linear response in r²SCAN+U, polymorph F1, in the lowest state of the search below, with U in = Ce 4.29 eV, cell repeated 1×1×1
Crystal: 24 atoms, lattice volume = 299.365 Å³
Ce (atom 22 and its equivalents): n₀ = 1.1367, χ₀ = -0.0354 eV⁻¹, χ = -0.0309 eV⁻¹, U = 4.148 eV
Ce (atom 23 and its equivalents): n₀ = 1.1367, χ₀ = -0.0354 eV⁻¹, χ = -0.0309 eV⁻¹, U = 4.149 eV

U by element, polymorph F1. The U used comes from the state before the last search, as the mean over that element's sites, and the last column is how far it moves when recalculated in that search's lowest state
element  U used (eV)  from             change (eV)
Ce       4.29         linear response  -0.14

Occupation-matrix control in r²SCAN+U, polymorph F1, Ce with 1 electrons: 11 of 11 starts converged (its two orbital bases give 11 distinct high-spin fillings), and the lowest 10 are listed.

start                above lowest (eV an ion)  gap (eV)  moments (μB)
↑ xz2, ↓ none        0.0000                    1.40      Ce +0.94,+0.94
↑ z(x2-y2), ↓ none   0.0016                    1.37      Ce +0.94,+0.94
↑ y(z2-x2), ↓ none   0.0541                    1.25      Ce +0.94,+0.94
↑ x(y2-z2), ↓ none   0.0575                    1.23      Ce +0.94,+0.94
↑ xyz, ↓ none        0.1172                    1.18      Ce +0.93,+0.93
↑ y3, ↓ none         0.1665                    1.06      Ce +0.94,+0.94
↑ x3, ↓ none         0.1665                    1.06      Ce +0.94,+0.94
↑ y(3x2-y2), ↓ none  0.1799                    1.01      Ce +0.93,+0.93
↑ x(x2-3y2), ↓ none  0.1814                    1.02      Ce +0.93,+0.93
↑ z3, ↓ none         0.1863                    1.08      Ce +0.93,+0.93

The routes to the ground state at that U, polymorph F1. Each is named for its start, which the run is free to leave. The fillings tried have the nominal charge's count of electrons, or one within an electron of it. Where none of them beat the state that the search began with, an element's lowest filling is that state's
route                          E (eV)         gap (eV)  moments (μB)
lowest of all                  -51023.12644   1.399     Ce +0.94,+0.94
each element's lowest filling  -51023.12644   1.399     Ce +0.94,+0.94
Our code's search              -51023.12642   1.4       Ce +0.94,+0.94
U-ramping                      not converged            none

Unlike fillings after relaxation of the cell and atoms in r²SCAN+U+D4, polymorph F1. The spin orders are calculated on filling 2
state      atoms  volume (Å³ an atom)  space group  E (eV)        gap (eV)  moments (μB)
filling 1  24     12.795               P-1          -51025.64637  1.698     Ce +0.95,+0.95
filling 2  24     12.796               P-1          -51025.64638  1.697     Ce +0.95,+0.95

The primitive cell to which the supercells and wavevectors below refer, and its spins, polymorph F1
a =   6.8539   0.0082  -0.0224  (Å; length 6.854)
b =   3.2041   6.1997  -0.0204  (Å; length 6.979)
c =   0.0514   0.0337   7.2315  (Å; length 7.232)
element  fractional position   moment (μB)
Ce       0.0008 0.2503 0.8619  +0.95
Ce       0.9990 0.7504 0.1373  +0.95

Collinear spin orders in r²SCAN+U, polymorph F1, with the occupation matrices held (which in tests changed such energies by up to about a third): the lowest 14 of 16, each against parallel spins in its own supercell (rows of the matrix on the primitive cell)
supercell    spins     above parallel (meV a primitive cell)  gap (eV)
100/010/001  ud        -0.115                                 1.69
100/010/003  uuuddd    -0.103                                 1.68
100/011/002  uddu      -0.097                                 1.69
100/010/002  uudd      -0.096                                 1.68
200/010/001  uddu      -0.089                                 1.69
101/011/002  uddu      -0.081                                 1.70
101/010/002  uudd      -0.071                                 1.70
101/012/004  uuuudddd  -0.070                                 1.70
103/012/004  ududdudu  -0.064                                 1.70
100/010/003  ududdu    -0.052                                 1.69
101/012/004  ududdudu  -0.041                                 1.70
101/010/002  uddu      -0.041                                 1.70
101/011/002  uudd      -0.029                                 1.70
200/010/001  uudd      -0.020                                 1.69

The order that is called the lowest from here on, polymorph F1
ud in 100/010/001

Heisenberg fit, E = −Σ J s·s′ over pairs of unit spins within 7.0 Å, polymorph F1: 16 orders, rms energy 0.070 meV, rms miss of an order that is left out 0.017 meV
pair   distance (Å)  pairs a cell  J (meV)  error (meV)
Ce–Ce  4.01–4.02     2             -0.019   0.003
Ce–Ce  6.28–6.28     1             -0.009   0.003
Ce–Ce  6.31–6.31     1             0.002    0.003
Ce–Ce  6.41–6.42     2             -0.006   0.002
Ce–Ce  6.85–6.85     2             0.000    0.002
Ce–Ce  6.98–6.98     2             0.000    0.002

Our DFT code, HSE06, polymorph F1, the lowest order, run in supercell 100/010/002
Crystal: 48 atoms, lattice volume = 614.200 Å³
Magnetization: 0.0000 μB (214.0000 up, 214.0000 down)
Absolute magnetization: 4.2073 μB (∫|ρ↑−ρ↓|, with the PAW one-centre terms)
E sigma→0 (E₀):  -101859.738232 eV

Our DFT code, HSE06, polymorph F1, a rival (uudd in 100/010/002), run in supercell 100/010/002
Crystal: 48 atoms, lattice volume = 614.200 Å³
Magnetization: 0.0000 μB (214.0000 up, 214.0000 down)
Absolute magnetization: 4.2058 μB (∫|ρ↑−ρ↓|, with the PAW one-centre terms)
E sigma→0 (E₀):  -101859.738184 eV

That rival above the lowest order, polymorph F1. It is the closest among the orders that fit one supercell with the lowest, kept their moments before the hybrid and differ from it in the fitted pairs' alignments. The hybrid's difference is rounded to a hundredth of a meV
functional  meV a primitive cell
r²SCAN+U    0.019
HSE06       0.020
other orders that lie below that rival in r²SCAN+U and weren't run in HSE06: 2, the nearest within 0.012 meV of the lowest

No Monte Carlo for polymorph F1, as the fit doesn't determine the couplings: the orders' rms energy is under a tenth of a meV
range of the orders' energies, a spin, over k_B (K): 0.668

The lowest order after its own relaxation in r²SCAN+U+D4, polymorph F1
state         atoms  volume (Å³ an atom)  space group  E (eV)        gap (eV)  moments (μB)
lowest order  24     12.796               P-1          -51025.64649  1.718     Ce +0.95,-0.95



Our DFT code, the run with spin–orbit coupling, polymorph F1. Fully relativistic potentials give this energy a zero of its own.
r²SCAN+U gives a shell that isn't half full too little orbital moment, in an f shell by several times, so its orbital and total moments here are unreliable
Magnetization: |M| = 0.0000 μB,  M = (+0.0000, +0.0000, +0.0000) μB
E sigma→0 (E₀):  -50974.200317 eV
--- Hubbard shell moments (per corrected site; Tr N in electrons; μ in μ_B) ---
  shell 0 (Ce): Tr N=1.1272  μ_S=(+0.9878, -0.0004, +0.0000)  μ_L=(-0.1989, +0.0039, +0.0022)  μ=(+0.7889, +0.0034, +0.0023)
  shell 1 (Ce): Tr N=1.1272  μ_S=(-0.9878, +0.0004, -0.0000)  μ_L=(+0.1989, -0.0039, -0.0022)  μ=(-0.7889, -0.0034, -0.0023)

Our DFT code, high-frequency dielectric tensor by linear response in HSE06, polymorph F1, and the hybrid's share of exact exchange
  4.475   -0.142    0.037
 -0.142    4.598    0.021
  0.037    0.022    4.688
3 / trace = 3 / 13.761 = 0.218
Our DFT code warned that the k-mesh looks too coarse for this response.

On the structure relaxed in r2SCAN+EpsX+D4, polymorph F1 (24 atoms, P-1, 12.681 Å³ an atom). The gaps are between the points of a coarse k-mesh, and so are upper limits
method and order                E (eV)        gap (eV)  net moment (μB)  moments (μB)
r2SCAN+EpsX+D4, lowest order    -51007.01001  2.515     0.0              Ce +0.95,-0.95
r2SCAN+EpsX+D4, parallel spins  -51007.0099   2.475     2.0              Ce +0.95,+0.95
HSE06+D4, lowest order          -50935.38632  1.806     0.0              Ce +0.95,-0.95

The lowest order's own cell after that relaxation, and its moments over 0.3 μB, polymorph F1
a =   6.8478   0.0170   0.0008  (Å; length 6.848)
b =   3.2092   6.1799  -0.0018  (Å; length 6.963)
c =   0.0758   0.0426   7.2009  (Å; length 7.201)
element  fractional position   moment (μB)
Ce       0.0015 0.2496 0.8634  +0.95
Ce       0.9983 0.7510 0.1358  -0.95

### Limits

An order is the lowest only among the collinear ones that were tried, and on the one state of the open shells that they started from. Any temperature is for classical spins with fitted couplings. For an open f shell that isn't half filled, those leave out the shell's large anisotropy, and the temperature is no prediction.

## Charges and bonding of CeCr2AgO8 in polymorph F1

Values are for ordering F1-1 (P-1) alone. It stands for 99% of this polymorph's weight at 300 K, which includes any orderings that have no DFT of their own.

Bader's analysis divides space at the surfaces across which the electron density has no gradient, so that each nucleus has a basin. The basins were found in the density of all electrons, rebuilt from the projector-augmented waves, with the weights of Yu and Trinkle in critic2. The smooth valence density was then added up in them, since a grid can't resolve the cusps at the nuclei.

The cell has 24 atoms, and these vectors in Å, which fix the axes x, y and z and all fractional coordinates: a₁ = (6.7836, -0.0225, -0.0171); a₂ = (3.1435, 6.1279, -0.0152); a₃ = (0.0561, 0.0363, 7.1892). The density is that of r²SCAN+rVV10 in VASP at 600 eV, on a 6×6×5 mesh of k-points, and is tabulated on a grid of 100×100×108 points. A Hubbard U − J of 4.9 eV on the f shell of Ce is added, as calculated in VASP for this composition, chosen within the range tried to match HSE06's gap, and the structure is kept as it was relaxed, without a U and with the relaxation's own spins. That relaxation ended with no gap. The spins are in the lowest collinear order that was found for a cell of 24 atoms, with opposed sublattices.

```
       N       E                     dE             d eps       ncg     rms          rms(c)
DAV:   1    -0.307149551344E+03   -0.30715E+03   -0.75595E-04 56648   0.184E-01    0.382E-02
DAV:   2    -0.307149548343E+03    0.30007E-05   -0.51196E-05 42920   0.980E-02    0.255E-02
DAV:   3    -0.307149547337E+03    0.10057E-05   -0.14183E-05 38232   0.733E-02    0.105E-02
DAV:   4    -0.307149551658E+03   -0.43210E-05   -0.14942E-05 37680   0.545E-02    0.967E-03
DAV:   5    -0.307149557662E+03   -0.60036E-05   -0.12328E-05 36672   0.427E-02
   1 F= -.30714956E+03 E0= -.30714956E+03  d E =-.313796E-19  mag=     0.0000
```

This is critic2's table, with the atoms in order of atomic number. Volumes are in bohr³, each of 0.14818 Å³. The last column has the valence electrons in each basin, and the columns cp, ncp and mult, which label the sites, aren't used. Nor are Pop and Lap, the sums of the whole density and its Laplacian, which the cusps spoil.

```
* Integrated atomic properties
# Integrable properties 1 to 4
# Id   cp   ncp   Name  Z   mult     Volume            Pop             Lap          electrons
  1    1    1      O    8   --   8.75431684E+01  8.94102660E+00 -2.13010179E+00  6.95049252E+00
  2    2    2      O    8   --   8.68271313E+01  8.82854810E+00 -2.58684332E+00  6.81383370E+00
  3    3    3      O    8   --   8.70051896E+01  8.79558560E+00  6.34755870E+00  6.81039964E+00
  4    4    4      O    8   --   8.60440982E+01  8.92827333E+00 -4.72472339E+00  6.93033558E+00
  5    5    5      O    8   --   8.56441583E+01  8.90399692E+00  4.53752429E+00  6.92846157E+00
  6    6    6      O    8   --   8.73278037E+01  9.01928129E+00  5.74435128E-01  7.05137622E+00
  7    7    7      O    8   --   8.60399580E+01  9.01758232E+00 -5.05451497E-01  7.05352171E+00
  8    8    8      O    8   --   8.87692045E+01  9.03351121E+00 -9.72072113E-01  6.94464132E+00
  9    9    5      O    8   --   8.56430853E+01  8.90399355E+00  4.53754913E+00  6.92844381E+00
  10   10   7      O    8   --   8.60424812E+01  9.01755584E+00 -5.04979278E-01  7.05350950E+00
  11   11   6      O    8   --   8.73274852E+01  9.01928194E+00  5.50074189E-01  7.05137512E+00
  12   12   8      O    8   --   8.87718544E+01  9.03350867E+00 -9.71161057E-01  6.94465258E+00
  13   13   1      O    8   --   8.75443871E+01  8.94106633E+00 -2.13167454E+00  6.95052791E+00
  14   14   3      O    8   --   8.70063576E+01  8.79557958E+00  6.34835401E+00  6.81041024E+00
  15   15   2      O    8   --   8.68268037E+01  8.82855140E+00 -2.58686214E+00  6.81383683E+00
  16   16   4      O    8   --   8.60461325E+01  8.92830990E+00 -4.72019454E+00  6.93037313E+00
  17   17   9      Cr   24  --   4.67675150E+01  2.45328557E+01  1.20746029E-01  1.18492137E+01
  18   18   10     Cr   24  --   4.69682876E+01  2.74781838E+01  2.98514695E+00  1.18519594E+01
  19   19   10     Cr   24  --   4.69682009E+01  2.74781786E+01  2.98538702E+00  1.18519535E+01
  20   20   9      Cr   24  --   4.67675615E+01  2.45329158E+01  1.20897738E-01  1.18492379E+01
  21   21   11     Ag   47  --   1.10273465E+02  4.53551175E+01 -1.27522232E+00  1.81138623E+01
  22   22   11     Ag   47  --   1.10273381E+02  4.53551209E+01 -1.27516531E+00  1.81138644E+01
  23   23   12     Ce   58  --   1.10896648E+02  5.48701226E+01 -2.37005141E+00  9.70189094E+00
  24   24   12     Ce   58  --   1.10893025E+02  5.48700615E+01 -2.35317045E+00  9.70183019E+00
------------------------------------------------------------------------------------------------
  Sum                            2.02021738E+03  4.47408209E+02 -1.44773082E-13  2.14000004E+02
```

critic2 took 4.2 s, reading the grids included, with 16 threads (Intel(R) Xeon(R) Processor).

The basins hold 214.000 of the cell's 214 valence electrons, and fill 299.36 of its 299.37 Å³. An atom's charge is the valence count that the calculation gives it, less the electrons N in its basin. Its radius is that of a sphere of the basin's volume.

The moments are sums of VASP's spin density in soft-edged spheres round the atoms, as large as can be without overlapping (radii Ce 1.10 Å). They miss the spin between the spheres, so they can lie below VASP's projected moments.

| Site | Atoms | Fractional position | Valence | N | Charge (e) | Volume (Å³) | Radius (Å) | Moment in a sphere (μB) |
| --- | --- | --- | --- | --- | --- | --- | --- | --- |
| Ce | 2 | 0.001 0.250 0.864 | 12 | 9.702 | +2.298 | 16.43 | 1.58 | +0.95, -0.95 |
| Cr1 | 2 | 0.498 0.752 0.880 | 14 | 11.849 | +2.151 | 6.93 | 1.18 | 0.00, 0.00 |
| Cr2 | 2 | 0.000 0.749 0.629 | 14 | 11.852 | +2.148 | 6.96 | 1.18 | 0.00, 0.00 |
| Ag | 2 | 0.501 0.249 0.617 | 19 | 18.114 | +0.886 | 16.34 | 1.57 | 0.00, 0.00 |
| O1 | 2 | 0.134 0.273 0.556 | 6 | 6.950 | -0.950 | 12.97 | 1.46 | 0.00, 0.00 |
| O2 | 2 | 0.258 0.650 0.571 | 6 | 6.814 | -0.814 | 12.87 | 1.45 | 0.00, 0.00 |
| O3 | 2 | 0.515 0.887 0.702 | 6 | 6.810 | -0.810 | 12.89 | 1.45 | 0.00, 0.00 |
| O4 | 2 | 0.896 0.009 0.684 | 6 | 6.930 | -0.930 | 12.75 | 1.45 | 0.00, 0.00 |
| O5 | 2 | 0.363 0.228 0.940 | 6 | 6.928 | -0.928 | 12.69 | 1.45 | 0.00, 0.00 |
| O6 | 2 | 0.984 0.611 0.821 | 6 | 7.051 | -1.051 | 12.94 | 1.46 | 0.00, 0.00 |
| O7 | 2 | 0.226 0.865 0.941 | 6 | 7.053 | -1.053 | 12.75 | 1.45 | 0.00, 0.00 |
| O8 | 2 | 0.610 0.491 0.822 | 6 | 6.945 | -0.945 | 13.15 | 1.46 | 0.00, 0.00 |

For an error bar the charges were found again in r²SCAN+U with lighter settings: 500 eV, a 2×2×2 mesh, a grid of 80×90×90 points and no rVV10.

```
* Integrated atomic properties
# Integrable properties 1 to 4
# Id   cp   ncp   Name  Z   mult     Volume            Pop             Lap          electrons
  1    1    1      O    8   --   8.73488801E+01  8.94013642E+00 -2.19925115E+00  6.94554141E+00
  2    2    2      O    8   --   8.65253108E+01  8.73226643E+00 -8.69791238E-02  6.80763474E+00
  3    3    3      O    8   --   8.69573551E+01  8.86876599E+00 -7.31232348E-01  6.80498976E+00
  4    4    4      O    8   --   8.60484972E+01  8.85393489E+00  6.02874853E-01  6.92574412E+00
  5    5    5      O    8   --   8.54176833E+01  8.86593400E+00  5.34531226E+00  6.92391127E+00
  6    6    6      O    8   --   8.73800496E+01  9.13401468E+00 -1.06924479E+00  7.04831692E+00
  7    7    7      O    8   --   8.57932554E+01  9.12372433E+00 -1.61811779E-01  7.04793292E+00
  8    8    8      O    8   --   8.87932125E+01  9.10739491E+00  1.63679266E-01  6.93958797E+00
  9    9    5      O    8   --   8.54176833E+01  8.86593400E+00  5.34531226E+00  6.92391127E+00
  10   10   7      O    8   --   8.57932554E+01  9.12372433E+00 -1.61811779E-01  7.04793292E+00
  11   11   6      O    8   --   8.73800496E+01  9.13401468E+00 -1.06924479E+00  7.04831692E+00
  12   12   8      O    8   --   8.87932125E+01  9.10739491E+00  1.63679266E-01  6.93958797E+00
  13   13   1      O    8   --   8.73488801E+01  8.94013642E+00 -2.19925115E+00  6.94554141E+00
  14   14   3      O    8   --   8.69573551E+01  8.86876599E+00 -7.31232348E-01  6.80498976E+00
  15   15   2      O    8   --   8.65253108E+01  8.73226643E+00 -8.69791238E-02  6.80763474E+00
  16   16   4      O    8   --   8.60484972E+01  8.85393489E+00  6.02874853E-01  6.92574412E+00
  17   17   9      Cr   24  --   4.71219023E+01  2.11334840E+01  2.86940347E-02  1.18687872E+01
  18   18   10     Cr   24  --   4.73096845E+01  2.07805464E+01  1.16837477E-01  1.18712299E+01
  19   19   10     Cr   24  --   4.73096845E+01  2.07805464E+01  1.16837477E-01  1.18712299E+01
  20   20   9      Cr   24  --   4.71219023E+01  2.11334840E+01  2.86940347E-02  1.18687872E+01
  21   21   11     Ag   47  --   1.10416943E+02  4.40672806E+01  2.54972288E+00  1.81150875E+01
  22   22   11     Ag   47  --   1.10416943E+02  4.40672806E+01  2.54972288E+00  1.81150875E+01
  23   23   12     Ce   58  --   1.10995918E+02  5.41261853E+01 -4.55860157E+00  9.70123809E+00
  24   24   12     Ce   58  --   1.10995918E+02  5.41261853E+01 -4.55860157E+00  9.70123809E+00
------------------------------------------------------------------------------------------------
  Sum                            2.02021738E+03  4.23467336E+02 -7.65609798E-13  2.14000004E+02
```

critic2 took 2.3 s, reading the grids included, with 16 threads (Intel(R) Xeon(R) Processor).

Then they were found with those settings in the hybrid HSE06, with no U.

```
       N       E                     dE             d eps       ncg     rms          rms(c)
DAV:   1    -0.225164429379E+03   -0.22516E+03   -0.40624E+00  7292   0.330E+01    0.619E+00
DAV:   2    -0.224824647568E+03    0.33978E+00   -0.10858E+00  7656   0.212E+01    0.338E+00
DAV:   3    -0.224921429249E+03   -0.96782E-01   -0.24686E-01  7952   0.468E+00    0.305E+00
DAV:   4    -0.224894381368E+03    0.27048E-01   -0.10087E-01  7360   0.648E+00    0.210E+00
DAV:   5    -0.224901878745E+03   -0.74974E-02   -0.42631E-02  7336   0.241E+00    0.148E+00
DAV:   6    -0.224903364076E+03   -0.14853E-02   -0.14197E-02  5660   0.186E+00    0.112E+00
DAV:   7    -0.224903888086E+03   -0.52401E-03   -0.10469E-02  4304   0.115E+00    0.864E-01
DAV:   8    -0.224904904556E+03   -0.10165E-02   -0.75230E-03  4020   0.560E-01    0.686E-01
DAV:   9    -0.224905345459E+03   -0.44090E-03   -0.63933E-03  3360   0.626E-01    0.531E-01
DAV:  10    -0.224905786065E+03   -0.44061E-03   -0.53674E-03  3488   0.303E-01    0.419E-01
DAV:  11    -0.224906021925E+03   -0.23586E-03   -0.43152E-03  3020   0.320E-01    0.344E-01
DAV:  12    -0.224906157535E+03   -0.13561E-03   -0.31614E-03  3020   0.281E-01    0.280E-01
DAV:  13    -0.224906280018E+03   -0.12248E-03   -0.34445E-03  2772   0.261E-01    0.233E-01
DAV:  14    -0.224906361652E+03   -0.81634E-04   -0.17629E-03  2660   0.244E-01
   1 F= -.22490636E+03 E0= -.22490636E+03  d E =-.761612E-14  mag=    -0.0000
```

```
* Integrated atomic properties
# Integrable properties 1 to 4
# Id   cp   ncp   Name  Z   mult     Volume            Pop             Lap          electrons
  1    1    1      O    8   --   8.74902585E+01  8.95111303E+00 -1.86284785E+00  6.95683793E+00
  2    2    2      O    8   --   8.65113367E+01  8.73430244E+00 -7.75933633E-02  6.80978040E+00
  3    3    3      O    8   --   8.69620498E+01  8.87066448E+00 -5.96624236E-01  6.80789582E+00
  4    4    4      O    8   --   8.61030961E+01  8.86257918E+00  5.89895553E-01  6.93498229E+00
  5    5    5      O    8   --   8.55006422E+01  8.87677421E+00  5.30439095E+00  6.93483468E+00
  6    6    6      O    8   --   8.75331219E+01  9.15028454E+00 -1.11037848E+00  7.06403597E+00
  7    7    7      O    8   --   8.59401164E+01  9.14032131E+00 -1.92220829E-01  7.06407685E+00
  8    8    8      O    8   --   8.89340390E+01  9.11874501E+00  1.30499496E-01  6.95071526E+00
  9    9    5      O    8   --   8.55006970E+01  8.87677464E+00  5.30445359E+00  6.93483573E+00
  10   10   7      O    8   --   8.59400812E+01  9.14032115E+00 -1.92228951E-01  7.06407644E+00
  11   11   6      O    8   --   8.75330751E+01  9.15028491E+00 -1.11036468E+00  7.06403590E+00
  12   12   8      O    8   --   8.89340254E+01  9.11874602E+00  1.30517863E-01  6.95071703E+00
  13   13   1      O    8   --   8.74903077E+01  8.95111259E+00 -1.86282961E+00  6.95683932E+00
  14   14   3      O    8   --   8.69620207E+01  8.87066414E+00 -5.96626009E-01  6.80789576E+00
  15   15   2      O    8   --   8.65113501E+01  8.73430265E+00 -7.75917313E-02  6.80978077E+00
  16   16   4      O    8   --   8.61030435E+01  8.86257832E+00  5.89897507E-01  6.93498037E+00
  17   17   9      Cr   24  --   4.70860124E+01  2.10877971E+01  3.77552738E-02  1.18221355E+01
  18   18   10     Cr   24  --   4.72749017E+01  2.07338709E+01  1.06963003E-01  1.18243642E+01
  19   19   10     Cr   24  --   4.72749001E+01  2.07338709E+01  1.06959474E-01  1.18243640E+01
  20   20   9      Cr   24  --   4.70860077E+01  2.10877970E+01  3.77562353E-02  1.18221355E+01
  21   21   11     Ag   47  --   1.10326545E+02  4.40957320E+01  2.06742664E+00  1.81442720E+01
  22   22   11     Ag   47  --   1.10326550E+02  4.40957319E+01  2.06740906E+00  1.81442722E+01
  23   23   12     Ce   58  --   1.10446569E+02  5.41113925E+01 -4.39727438E+00  9.68607090E+00
  24   24   12     Ce   58  --   1.10446635E+02  5.41113904E+01 -4.39734452E+00  9.68606886E+00
------------------------------------------------------------------------------------------------
  Sum                            2.02021738E+03  4.23467151E+02 -6.72084610E-12  2.14000004E+02
```

The error bar is the root of the sum of the squares of the two changes in each element's mean. It covers the settings and the choice between these two functionals, and not the choice of how to divide space.

| Element | First run (e) | Lighter settings (e) | HSE06 (e) | ± |
| --- | --- | --- | --- | --- |
| Ce | +2.298 | +2.299 | +2.314 | 0.015 |
| Cr | +2.149 | +2.130 | +2.177 | 0.051 |
| Ag | +0.886 | +0.885 | +0.856 | 0.029 |
| O | -0.935 | -0.930 | -0.940 | 0.011 |

Hirshfeld's rule divides space otherwise. It shares the density at each point among the atoms in proportion to their free, neutral densities, and usually gives smaller charges. Here it was applied to the smooth valence density of the first run.

```
* Integrated atomic properties
# Integrable properties 1 to 4
# Id   cp   ncp   Name  Z   mult     Volume            Pop             Lap          electrons
  1    1    1      O    8   --   5.89595489E+01  8.29432038E+00 -1.75563260E+00  6.30629530E+00
  2    2    2      O    8   --   6.10036481E+01  8.27220605E+00 -1.43355482E+00  6.26081758E+00
  3    3    3      O    8   --   6.12392098E+01  8.24303341E+00 -1.42831925E+00  6.26119881E+00
  4    4    4      O    8   --   5.81728963E+01  8.28376569E+00 -1.76632620E+00  6.28855334E+00
  5    5    5      O    8   --   5.80176007E+01  8.26049808E+00 -1.77198622E+00  6.28769079E+00
  6    6    6      O    8   --   5.66622770E+01  8.28739693E+00 -2.07308006E+00  6.32156785E+00
  7    7    7      O    8   --   5.62457512E+01  8.28639894E+00 -2.07843981E+00  6.32429995E+00
  8    8    8      O    8   --   5.97278122E+01  8.39138058E+00 -1.76434103E+00  6.30506785E+00
  9    9    5      O    8   --   5.80176007E+01  8.26050643E+00 -1.77195867E+00  6.28768605E+00
  10   10   7      O    8   --   5.62457512E+01  8.28640426E+00 -2.07833027E+00  6.32431688E+00
  11   11   6      O    8   --   5.66622770E+01  8.28740321E+00 -2.07305589E+00  6.32157337E+00
  12   12   8      O    8   --   5.97278122E+01  8.39139144E+00 -1.76428905E+00  6.30509051E+00
  13   13   1      O    8   --   5.89595489E+01  8.29433980E+00 -1.75568423E+00  6.30631163E+00
  14   14   3      O    8   --   6.12392098E+01  8.24302246E+00 -1.42832570E+00  6.26120267E+00
  15   15   2      O    8   --   6.10036481E+01  8.27221532E+00 -1.43354416E+00  6.26082656E+00
  16   16   4      O    8   --   5.81728963E+01  8.28378349E+00 -1.76639110E+00  6.28857219E+00
  17   17   9      Cr   24  --   1.04479278E+02  2.59734343E+01  3.13568111E+00  1.32764051E+01
  18   18   10     Cr   24  --   1.04919790E+02  2.89172107E+01  3.11206245E+00  1.32776250E+01
  19   19   10     Cr   24  --   1.04919790E+02  2.89172076E+01  3.11206668E+00  1.32776217E+01
  20   20   9      Cr   24  --   1.04479278E+02  2.59734814E+01  3.13561272E+00  1.32764212E+01
  21   21   11     Ag   47  --   1.34420308E+02  4.58101257E+01  1.32733019E+00  1.85693815E+01
  22   22   11     Ag   47  --   1.34420308E+02  4.58101303E+01  1.32732844E+00  1.85693847E+01
  23   23   12     Ce   58  --   1.96260571E+02  5.66843345E+01  6.49668470E+00  1.15211048E+01
  24   24   12     Ce   58  --   1.96260571E+02  5.66842179E+01  6.49649277E+00  1.15209884E+01
------------------------------------------------------------------------------------------------
  Sum                            2.02021738E+03  4.47408209E+02 -1.57447388E-11  2.14000004E+02
```

critic2 took 10.0 s, reading the grids included, with 16 threads (Intel(R) Xeon(R) Processor).

| Element | Valence | Mean N | Hirshfeld charge (e) | Bader charge (e) |
| --- | --- | --- | --- | --- |
| Ce | 12 | 11.521 | +0.479 | +2.298 |
| Cr | 14 | 13.277 | +0.723 | +2.149 |
| Ag | 19 | 18.569 | +0.431 | +0.886 |
| O | 6 | 6.294 | -0.294 | -0.935 |

The nominal charges are oxidation states that were assumed with the composition, and not calculated, so they need not be this structure's. Against them the mean Bader charges are Ce +2.30 for +3 (77%), Cr +2.15 for +6 (36%), Ag +0.89 for +1 (89%) and O -0.94 for -2 (47%).

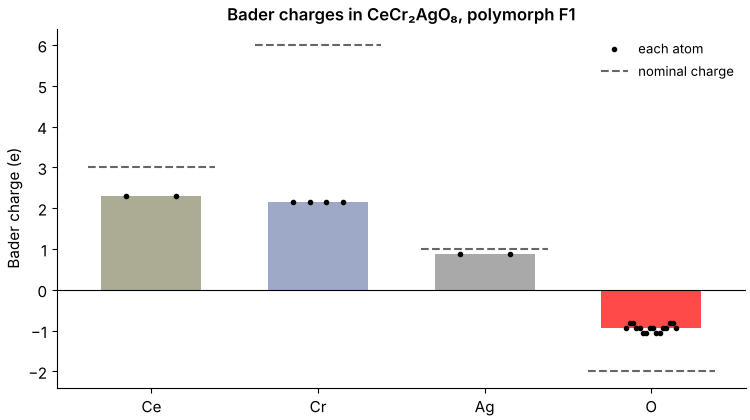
The Bader charge of each atom (dots) and each element's mean (bars), with the assumed nominal charges (dashed).

Neighbours are pairs with no third atom in the sphere that they span, and within 1.2 times either atom's nearest distance, with each distance scaled by the two covalent radii. A contact with under a fifth of the density of the densest one between the same elements is left out, as is one whose line dips twice. Along each pair's straight line the density of all electrons was interpolated, and its least value found. That lies close to the bond critical point of an unbent bond. It is low where closed shells touch, and higher where electrons are shared. Its place divides the distance into two radii.

| Pair | Distance (Å) | In the cell | Least density (e/Å³) | First radius (Å) | Second radius (Å) |
| --- | --- | --- | --- | --- | --- |
| Cr1–O3 | 1.614 | 2 | 1.753 | 0.84 | 0.77 |
| Cr2–O2 | 1.615 | 2 | 1.747 | 0.84 | 0.78 |
| Cr1–O5 | 1.650 | 2 | 1.574 | 0.84 | 0.81 |
| Cr2–O4 | 1.651 | 2 | 1.574 | 0.84 | 0.81 |
| Cr1–O8 | 1.659 | 2 | 1.545 | 0.85 | 0.81 |
| Cr2–O1 | 1.660 | 2 | 1.537 | 0.85 | 0.81 |
| Cr2–O6 | 1.700 | 2 | 1.374 | 0.87 | 0.83 |
| Cr1–O7 | 1.702 | 2 | 1.366 | 0.87 | 0.83 |
| Ce–O1 | 2.423 | 2 | 0.370 | 1.31 | 1.11 |
| Ce–O8 | 2.429 | 2 | 0.370 | 1.31 | 1.12 |
| Ce–O7 | 2.445 | 2 | 0.358 | 1.32 | 1.12 |
| Ce–O5 | 2.452 | 2 | 0.340 | 1.32 | 1.13 |
| Ce–O7 | 2.454 | 2 | 0.346 | 1.33 | 1.13 |
| Ce–O6 | 2.458 | 2 | 0.341 | 1.33 | 1.13 |
| Ce–O4 | 2.459 | 2 | 0.346 | 1.35 | 1.11 |
| Ce–O6 | 2.481 | 2 | 0.325 | 1.34 | 1.14 |
| Ag–O2 | 2.446 | 2 | 0.253 | 1.30 | 1.15 |
| Ag–O1 | 2.461 | 2 | 0.247 | 1.30 | 1.16 |
| Ag–O4 | 2.476 | 2 | 0.244 | 1.29 | 1.19 |
| Ag–O3 | 2.508 | 2 | 0.225 | 1.33 | 1.18 |
| Ag–O3 | 2.518 | 2 | 0.215 | 1.33 | 1.18 |
| Ag–O2 | 2.518 | 2 | 0.219 | 1.33 | 1.18 |
| Ag–O5 | 2.525 | 2 | 0.219 | 1.31 | 1.21 |
| Ag–O8 | 2.579 | 2 | 0.191 | 1.37 | 1.21 |

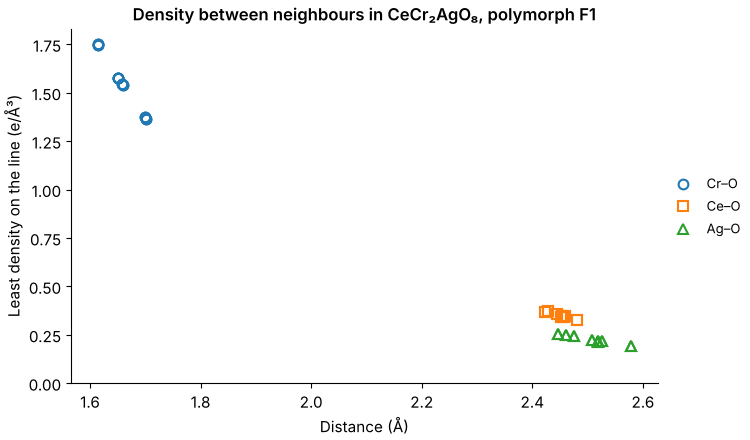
The least electron density on the straight line between each pair of neighbours, against their distance.

This is the density in e/Å³ along the densest contact of each pair of elements, against the share of the way from the first atom to the second.

| Share | Cr–O, 1.61 Å | Ce–O, 2.43 Å | Ag–O, 2.45 Å |
| --- | --- | --- | --- |
| 0.15 | 26.4 | 39 | 19 |
| 0.20 | 15.9 | 11.9 | 11.8 |
| 0.25 | 11.6 | 4.56 | 5.95 |
| 0.30 | 7.51 | 2.58 | 2.75 |
| 0.35 | 4.6 | 1.61 | 1.29 |
| 0.40 | 2.91 | 0.979 | 0.647 |
| 0.45 | 2.07 | 0.605 | 0.367 |
| 0.50 | 1.77 | 0.418 | 0.264 |
| 0.55 | 1.82 | 0.371 | 0.263 |
| 0.60 | 2.14 | 0.442 | 0.347 |
| 0.65 | 2.7 | 0.653 | 0.55 |
| 0.70 | 3.54 | 1.08 | 0.963 |
| 0.75 | 4.67 | 1.87 | 1.73 |
| 0.80 | 6 | 3.22 | 3.08 |
| 0.85 | 8.28 | 5.25 | 5.15 |

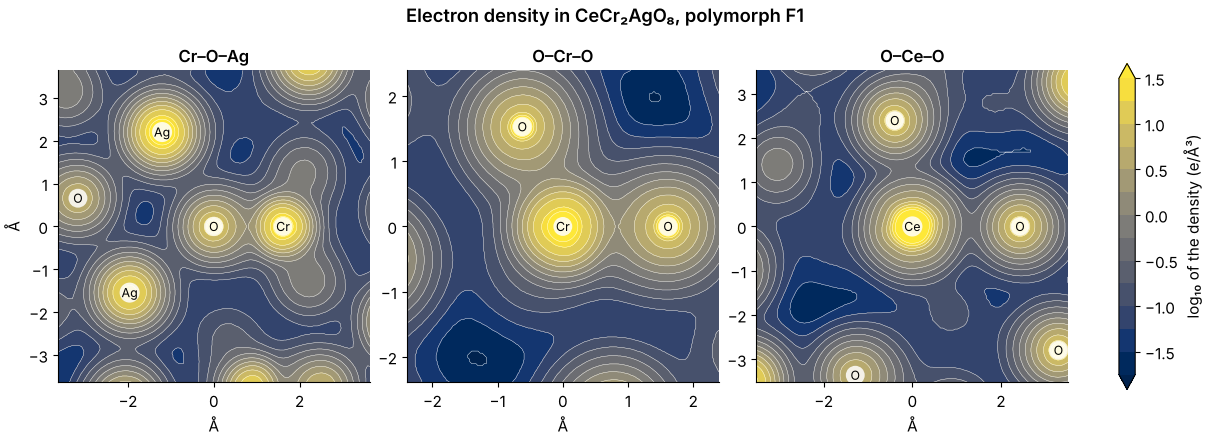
The density of all electrons in planes through Cr–O–Ag, O–Cr–O and O–Ce–O, with contours a quarter of a decade apart. Atoms within 0.35 Å of a plane are labelled.

The electron localisation function, ELF, is near 1 where electrons pair, 0.5 in a uniform gas, and near 0 between closed shells. It was found from the smooth valence orbitals, as the mean of the two spins', on a grid of 42×42×48 points, so it is only qualitative near a nucleus, and means nothing inside the cores. These are its values along the same lines.

| Share | Cr–O | Ce–O | Ag–O |
| --- | --- | --- | --- |
| 0.25 | 0.67 | 0.84 | 0.60 |
| 0.30 | 0.65 | 0.88 | 0.52 |
| 0.35 | 0.55 | 0.85 | 0.39 |
| 0.40 | 0.41 | 0.73 | 0.24 |
| 0.45 | 0.32 | 0.46 | 0.12 |
| 0.50 | 0.33 | 0.19 | 0.07 |
| 0.55 | 0.47 | 0.15 | 0.10 |
| 0.60 | 0.66 | 0.30 | 0.30 |
| 0.65 | 0.76 | 0.60 | 0.62 |
| 0.70 | 0.77 | 0.80 | 0.81 |
| 0.75 | 0.72 | 0.85 | 0.85 |

| Pair | Mean ELF where the density is least |
| --- | --- |
| Cr–O | 0.34 |
| Ce–O | 0.13 |
| Ag–O | 0.07 |

Its maxima above 0.6 that lie over 0.45 Å from every nucleus mark bonding pairs, lone pairs, or the closed outer shell of an anion or a cation. One this close to a heavy atom can lie inside its core. In a void with almost no density the function is unreliable. Those over 0.5 Å beyond the nearest atom's covalent radius aren't listed. This is the highest beside each site.

| Nearest site | ELF | Fractional position | Distance (Å) | Next nearest | Its distance (Å) |
| --- | --- | --- | --- | --- | --- |
| Ce | 0.90 | 0.952 0.190 0.812 | 0.74 | O4 | 1.74 |
| O4 | 0.86 | 0.929 0.071 0.708 | 0.59 | Ce | 1.89 |
| O3 | 0.86 | 0.452 0.048 0.312 | 0.59 | Ag | 1.98 |
| O5 | 0.86 | 0.310 0.190 0.917 | 0.56 | Ce | 1.98 |
| O2 | 0.86 | 0.333 0.667 0.583 | 0.58 | Ag | 2.06 |
| O1 | 0.86 | 0.905 0.690 0.375 | 0.57 | Ce | 1.94 |
| O7 | 0.86 | 0.214 0.810 0.000 | 0.60 | Ce | 1.94 |
| O8 | 0.86 | 0.357 0.548 0.250 | 0.58 | Cr1 | 2.07 |
| O6 | 0.85 | 0.952 0.476 0.167 | 0.57 | Cr2 | 2.05 |
| Cr2 | 0.78 | 0.929 0.762 0.646 | 0.47 | O6 | 1.56 |
| Cr1 | 0.78 | 0.452 0.738 0.833 | 0.49 | O8 | 1.55 |
| Ag | 0.62 | 0.524 0.786 0.438 | 0.53 | O3 | 2.02 |

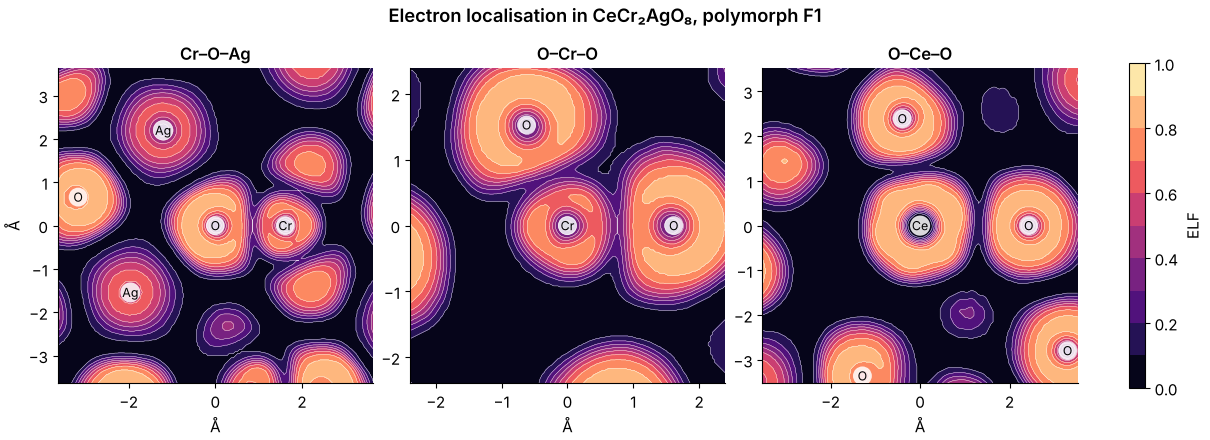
The electron localisation function of the valence electrons in planes through Cr–O–Ag, O–Cr–O and O–Ce–O. Atoms within 0.35 Å of a plane are labelled, and values inside their cores mean nothing. Any specks or ragged edges where the density is low are numerical noise.

VASP averages an electron's electrostatic energy in the smooth density over a small sphere round each nucleus. Between atoms of one element, a lower energy tends to bind the core electrons more tightly. It isn't a core level, which also feels exchange and correlation, and the true shape of the atom's own shells inside its sphere. So calculated core levels can split by more or less. These are VASP's values in eV, with the atoms in order of atomic number.

```
 average (electrostatic) potential at core
       1-119.6520       2-119.8931       3-119.8387       4-119.7030       5-119.6129
       6-119.4478       7-119.4310       8-119.5252       9-119.6132      10-119.4310
      11-119.4480      12-119.5250      13-119.6520      14-119.8387      15-119.8929
      16-119.7032      17-101.3386      18-101.3844      19-101.3846      20-101.3384
      21 -92.8359      22 -92.8360      23 -86.5549      24 -86.5562
```

| Site | Energy at the core (eV) | Below the element's mean (eV) | Madelung potential of the Bader charges (V) | Of the nominal charges (V) |
| --- | --- | --- | --- | --- |
| Ce | -86.556 | 0.00 | -20.02 | -29.66 |
| Cr1 | -101.338 | -0.02 | -25.27 | -63.08 |
| Cr2 | -101.385 | +0.02 | -25.17 | -63.28 |
| Ag | -92.836 | 0.00 | -11.08 | -18.47 |
| O1 | -119.652 | +0.01 | +12.17 | +27.51 |
| O2 | -119.893 | +0.26 | +9.96 | +26.41 |
| O3 | -119.839 | +0.20 | +9.84 | +26.42 |
| O4 | -119.703 | +0.07 | +12.01 | +27.85 |
| O5 | -119.613 | -0.02 | +11.95 | +28.27 |
| O6 | -119.448 | -0.19 | +13.90 | +29.21 |
| O7 | -119.431 | -0.21 | +13.90 | +29.09 |
| O8 | -119.525 | -0.11 | +11.95 | +27.94 |

The Madelung potentials are Ewald sums over point charges at the other nuclei. A higher one binds electrons more tightly, but it leaves out the atom's own charge and the shapes of its neighbours, so it need not follow small shifts. Their energy, E = ½ Σ qV, is -10.61 eV per atom with the Bader charges and -54.63 with the nominal ones.

## Thermal expansion and heat capacity of polymorph F1

The phonons here are calculated in the learned interatomic potential that was used for the structure search.

A harmonic crystal doesn't expand. A real one does because its frequencies change with strain, so that straining it can lower the phonons' free energy at the cost of some elastic energy. Two routes are taken. The first expands to first order about the static structure, which gives every direction. The second finds the least of the free energy over several volumes, which also gives the bulk modulus against temperature, but it keeps the static shape of the cell at each volume. Neither includes the change of frequency that the phonons' own amplitudes bring.

Polymorph F1's values are those of ordering F1-1 (P-1, 24 atoms) alone. It stands for 99% of the weight at 300 K, which is its own and that of any other orderings that weren't calculated and are assigned to it. It is periodic, so disorder among the sites isn't included.

### Polymorph F1

The ordering (P-1, 24 atoms) was taken from DFT and relaxed again in the learned potential, since phonons need a structure at rest in the forces that are used. Its volume went from 12.474 to 12.809 Å³ per atom, a change of 2.7%, and the furthest that an atom moved within the cell was 0.040 Å. The conventional cell is then a = 6.880, b = 6.967 and c = 7.225 Å, with α = 89.4°, β = 89.4° and γ = 62.6°.

The force constants come from moving each of the 24 atoms of the primitive cell by ±0.02 Å along three axes, in a supercell of 2976 atoms. On a mesh of 10×10×8 wave vectors, which avoids Γ, the frequencies reach 29.03 THz and average 11.02 THz. The lowest is 0.25 THz, so none is imaginary.

The mesh's modes are spread as follows, per atom of the crystal. Each mode is divided among the elements by their shares of its kinetic energy.

| Frequency (THz) | All | O | Cr | Ag | Ce |
| --- | --- | --- | --- | --- | --- |
| 0.00 to 0.97 | 0.0085 | 0.0022 | 0.0018 | 0.0022 | 0.0023 |
| 0.97 to 1.94 | 0.1648 | 0.0244 | 0.0166 | 0.1037 | 0.0201 |
| 1.94 to 2.90 | 0.2778 | 0.0559 | 0.0329 | 0.1169 | 0.0722 |
| 2.90 to 3.87 | 0.2563 | 0.1174 | 0.0585 | 0.0176 | 0.0627 |
| 3.87 to 4.84 | 0.2439 | 0.1301 | 0.0622 | 0.0065 | 0.0450 |
| 4.84 to 5.81 | 0.2125 | 0.1481 | 0.0369 | 0.0019 | 0.0256 |
| 5.81 to 6.78 | 0.1464 | 0.1235 | 0.0131 | 0.0005 | 0.0092 |
| 6.78 to 7.74 | 0.1822 | 0.1452 | 0.0271 | 0.0002 | 0.0097 |
| 7.74 to 8.71 | 0.0077 | 0.0063 | 0.0013 | 0.0000 | 0.0001 |
| 9.68 to 10.65 | 0.2108 | 0.1914 | 0.0185 | 0.0001 | 0.0009 |
| 10.65 to 11.61 | 0.2689 | 0.2432 | 0.0247 | 0.0001 | 0.0009 |
| 11.61 to 12.58 | 0.2260 | 0.2044 | 0.0210 | 0.0001 | 0.0007 |
| 12.58 to 13.55 | 0.1276 | 0.1120 | 0.0152 | 0.0000 | 0.0003 |
| 22.26 to 23.23 | 0.0760 | 0.0548 | 0.0212 | 0.0000 | 0.0001 |
| 23.23 to 24.20 | 0.0722 | 0.0547 | 0.0174 | 0.0000 | 0.0001 |
| 24.20 to 25.17 | 0.0539 | 0.0427 | 0.0111 | 0.0000 | 0.0000 |
| 25.17 to 26.13 | 0.1874 | 0.1447 | 0.0426 | 0.0000 | 0.0001 |
| 26.13 to 27.10 | 0.0827 | 0.0613 | 0.0213 | 0.0000 | 0.0001 |
| 27.10 to 28.07 | 0.1095 | 0.0786 | 0.0309 | 0.0000 | 0.0000 |
| 28.07 to 29.04 | 0.0850 | 0.0592 | 0.0257 | 0.0000 | 0.0000 |

#### Heat capacity and entropy

With x = hν/kT, a mode adds k·x²eˣ/(eˣ − 1)² to the heat capacity, k[x/(eˣ − 1) − ln(1 − e⁻ˣ)] to the entropy, and hν/2 + kT ln(1 − e⁻ˣ) to the free energy. These are averaged over the mesh, and given per atom. The mean square frequency is 196.16 THz², which corresponds to a Debye temperature of (h/k)·√(5⟨ν²⟩/3) = 868 K.

| T (K) | Free energy (meV) | Energy (meV) | Entropy (k) | Cv (k) | Cv (J/(g K)) |
| --- | --- | --- | --- | --- | --- |
| 0 | 68.37 | 68.37 | 0.0000 | 0.0000 | 0.0000 |
| 30 | 68.30 | 68.56 | 0.0979 | 0.2470 | 0.0514 |
| 40 | 68.18 | 68.84 | 0.1910 | 0.4080 | 0.0848 |
| 50 | 67.97 | 69.26 | 0.2989 | 0.5627 | 0.1170 |
| 75 | 67.01 | 70.85 | 0.5930 | 0.8988 | 0.1868 |
| 100 | 65.41 | 73.09 | 0.8905 | 1.1741 | 0.2441 |
| 125 | 63.18 | 75.87 | 1.1778 | 1.4013 | 0.2913 |
| 150 | 60.35 | 79.10 | 1.4503 | 1.5886 | 0.3302 |
| 200 | 53.01 | 86.60 | 1.9492 | 1.8779 | 0.3904 |
| 250 | 43.63 | 95.18 | 2.3925 | 2.0936 | 0.4352 |
| 300 | 32.45 | 104.57 | 2.7896 | 2.2605 | 0.4699 |
| 350 | 19.65 | 114.60 | 3.1482 | 2.3911 | 0.4971 |
| 400 | 5.37 | 125.14 | 3.4745 | 2.4938 | 0.5184 |
| 450 | −10.25 | 136.06 | 3.7731 | 2.5748 | 0.5352 |
| 500 | −27.11 | 147.30 | 4.0478 | 2.6393 | 0.5486 |
| 600 | −64.15 | 170.48 | 4.5379 | 2.7331 | 0.5681 |
| 700 | −105.14 | 194.32 | 4.9643 | 2.7958 | 0.5812 |
| 800 | −149.57 | 218.61 | 5.3406 | 2.8393 | 0.5902 |
| 900 | −197.06 | 243.22 | 5.6769 | 2.8706 | 0.5967 |
| 1000 | −247.31 | 268.06 | 5.9806 | 2.8937 | 0.6015 |

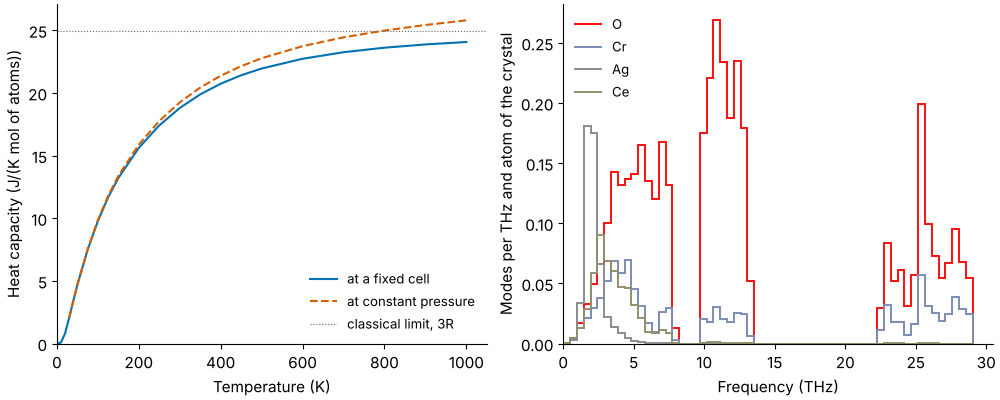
The lattice's heat capacity in F1 (left), and the density of the phonons from which it comes, divided among the elements by their shares of each mode's kinetic energy (right).

#### Stiffness

The cell was strained by ±0.6% in each of the six Voigt directions, with shears as engineering strains, and its atoms were relaxed each time. x, y and z are the Cartesian axes in which the conventional cell's unit vectors are a = (1.000, 0.000, 0.000), b = (0.461, 0.888, 0.000), c = (0.010, 0.006, 1.000). Stresses are in GPa, and positive in tension.

| Strain | xx | yy | zz | yz | xz | xy | Energy (meV/atom) | Largest shift (Å) |
| --- | --- | --- | --- | --- | --- | --- | --- | --- |
| +xx | 0.716 | 0.357 | 0.366 | −0.025 | −0.027 | −0.051 | 0.173 | 0.012 |
| −xx | −0.755 | −0.369 | −0.383 | 0.025 | 0.023 | 0.051 | 0.180 | 0.011 |
| +yy | 0.348 | 0.753 | 0.388 | −0.065 | −0.010 | −0.001 | 0.183 | 0.014 |
| −yy | −0.375 | −0.805 | −0.401 | 0.069 | 0.003 | 0.010 | 0.191 | 0.014 |
| +zz | 0.366 | 0.387 | 0.773 | 0.029 | −0.055 | 0.004 | 0.189 | 0.012 |
| −zz | −0.381 | −0.401 | −0.836 | −0.036 | 0.060 | −0.005 | 0.197 | 0.012 |
| +yz | −0.027 | −0.070 | 0.029 | 0.187 | 0.000 | 0.021 | 0.045 | 0.008 |
| −yz | 0.024 | 0.064 | −0.033 | −0.189 | −0.001 | −0.023 | 0.045 | 0.008 |
| +xz | −0.029 | −0.007 | −0.060 | 0.000 | 0.146 | −0.014 | 0.035 | 0.010 |
| −xz | 0.020 | 0.002 | 0.057 | 0.000 | −0.147 | 0.014 | 0.036 | 0.010 |
| +xy | −0.054 | −0.013 | 0.002 | 0.022 | −0.013 | 0.202 | 0.049 | 0.007 |
| −xy | 0.047 | −0.002 | −0.003 | −0.022 | 0.012 | −0.197 | 0.048 | 0.007 |

Each column of the stiffness is the difference between two such stresses over 0.012. So C₁₁ = (0.716 − (−0.755))/0.012 = 122.5 GPa. Making the matrix symmetric and giving it the relaxed structure's symmetry changes no entry by more than 0.2 GPa.

| C (GPa) | xx | yy | zz | yz | xz | xy |
| --- | --- | --- | --- | --- | --- | --- |
| xx | 122.5 | 60.4 | 62.3 | −4.2 | −4.1 | −8.5 |
| yy | 60.4 | 129.8 | 65.7 | −11.2 | −0.9 | −0.9 |
| zz | 62.3 | 65.7 | 134.1 | 5.3 | −9.7 | 0.6 |
| yz | −4.2 | −11.2 | 5.3 | 31.4 | 0.0 | 3.7 |
| xz | −4.1 | −0.9 | −9.7 | 0.0 | 24.4 | −2.2 |
| xy | −8.5 | −0.9 | 0.6 | 3.7 | −2.2 | 33.2 |

Its least eigenvalue is 22.0 GPa, so it resists every strain. Its inverse is the compliance S, and one over the sum of S's upper left nine entries is the static bulk modulus under even pressure, 82.9 GPa.

#### Grüneisen parameters

The force constants were calculated again in each of the twelve strained cells. A mode with eigenvector e and angular frequency ω then has γᵢ = −⟨e|∂D/∂εᵢ|e⟩/(2ω²) = −∂ln ω/∂εᵢ, where D is the dynamical matrix, and its volume parameter is the mean of γ along x, y and z. The optical modes at Γ are these. Modes within 0.005 THz share their mean. No separate long-range electric term is added to the phonons, so the splitting of longitudinal from transverse optical modes is missing at Γ and rough near it.

| Mode | THz | Mostly | γ xx | γ yy | γ zz | γ volume |
| --- | --- | --- | --- | --- | --- | --- |
| 4 | 1.76 | Ag 90% | 1.93 | 3.52 | 4.76 | 3.40 |
| 5 | 1.79 | Ag 67% | 2.46 | 4.23 | 2.42 | 3.04 |
| 6 | 1.84 | Ag 90% | 3.84 | 3.66 | 3.26 | 3.59 |
| 7 | 2.01 | Ag 66% | 2.44 | 2.91 | 3.44 | 2.93 |
| 8 | 2.19 | Ag 56% | 3.24 | 4.94 | 0.63 | 2.94 |
| 9 | 2.61 | Ce 54% | 3.16 | 1.06 | −0.37 | 1.28 |
| 10 | 2.65 | Ag 38% | 3.05 | 2.35 | 1.11 | 2.17 |
| 11 | 2.83 | O 39% | 4.42 | 0.89 | 1.27 | 2.19 |
| 12 | 2.86 | Ce 76% | 1.98 | 0.92 | −0.06 | 0.95 |
| 13 | 3.00 | O 54% | 2.40 | 0.32 | 1.79 | 1.50 |
| 14 | 3.19 | O 44% | 4.71 | 2.85 | 0.84 | 2.80 |
| 15 | 3.38 | O 49% | 4.08 | 4.40 | 0.48 | 2.99 |
| 16 | 3.63 | Ce 60% | 0.77 | 1.57 | 2.08 | 1.47 |
| 17 | 3.82 | O 54% | 2.24 | 2.17 | 3.92 | 2.78 |
| 18 | 4.04 | O 69% | 2.21 | 2.05 | 4.41 | 2.89 |
| 19 | 4.06 | O 66% | 3.08 | 3.54 | 1.55 | 2.72 |
| 20 | 4.34 | O 49% | 2.38 | 2.64 | 1.75 | 2.26 |
| 21 | 4.42 | O 63% | 2.86 | 3.06 | 2.08 | 2.67 |
| 22 | 4.64 | O 67% | 2.48 | 1.21 | 2.32 | 2.00 |
| 23 | 4.86 | O 52% | 2.19 | 1.97 | 1.63 | 1.93 |
| 24 | 5.10 | O 84% | 2.71 | 1.48 | 0.68 | 1.62 |
| 25 | 5.29 | O 60% | 2.52 | 2.86 | 2.01 | 2.46 |
| 26 | 5.32 | O 83% | 2.09 | 0.43 | 0.66 | 1.06 |
| 27 | 5.40 | O 75% | 1.33 | 1.97 | 1.20 | 1.50 |
| 28 | 5.54 | O 82% | 1.24 | 1.42 | 1.22 | 1.29 |
| 29 | 5.62 | O 67% | 3.43 | 2.42 | 1.01 | 2.29 |
| 30 | 6.23 | O 83% | 1.93 | 3.03 | 0.95 | 1.97 |
| 31 | 6.65 | O 74% | 2.35 | 2.72 | 1.44 | 2.17 |
| 32 | 6.68 | O 82% | 1.28 | 0.89 | 2.45 | 1.54 |
| 33 | 6.68 | O 82% | 1.25 | 0.83 | 2.69 | 1.59 |
| 34 | 7.15 | O 78% | 1.27 | 1.52 | 4.12 | 2.30 |
| 35 | 7.37 | O 75% | 2.03 | 2.76 | 1.03 | 1.94 |
| 36 | 7.81 | O 95% | 0.87 | 0.72 | 0.71 | 0.77 |
| 37 | 9.89 | O 85% | −0.23 | 0.29 | 0.14 | 0.07 |
| 38 | 9.92 | O 90% | 0.17 | 0.19 | 0.14 | 0.17 |
| 39 | 10.05 | O 87% | −0.10 | −0.12 | 0.13 | −0.03 |
| 40 | 10.19 | O 97% | 0.60 | 0.04 | 0.37 | 0.34 |
| 41 | 10.43 | O 93% | 0.22 | 0.65 | 0.25 | 0.37 |
| 42 | 10.54 | O 96% | 0.01 | 0.32 | 0.44 | 0.26 |
| 43 | 10.95 | O 88% | 0.39 | −0.02 | 0.65 | 0.34 |
| 44 | 10.98 | O 95% | 0.47 | 0.79 | 0.58 | 0.62 |
| 45 | 11.06 | O 80% | 0.15 | 0.37 | −0.04 | 0.16 |
| 46 | 11.38 | O 91% | 0.26 | 0.57 | 0.35 | 0.40 |
| 47 | 11.54 | O 96% | 0.19 | 0.32 | 0.80 | 0.44 |
| 48 | 11.60 | O 93% | 0.25 | 0.45 | 0.82 | 0.51 |
| 49 | 11.87 | O 86% | 0.26 | 0.64 | 0.37 | 0.42 |
| 50 | 11.93 | O 91% | 0.36 | 0.43 | 0.60 | 0.46 |
| 51 | 12.33 | O 89% | 0.70 | 0.31 | 0.53 | 0.51 |
| 52 | 12.39 | O 88% | 0.46 | 0.34 | 0.48 | 0.43 |
| 53 | 12.60 | O 97% | 0.66 | 0.67 | 1.12 | 0.82 |
| 54 | 12.63 | O 87% | 0.69 | 0.80 | 0.09 | 0.53 |
| 55 | 12.81 | O 85% | 0.46 | 0.45 | 0.53 | 0.48 |
| 56 | 13.17 | O 89% | 0.46 | 0.83 | 0.32 | 0.53 |
| 57 | 22.77 | O 73% | 0.43 | 0.30 | 0.59 | 0.44 |
| 58 | 23.00 | O 71% | 0.75 | 0.26 | 0.45 | 0.49 |
| 59 | 23.58 | O 72% | 0.81 | 0.41 | 0.38 | 0.53 |
| 60 | 23.83 | O 74% | 0.48 | 0.28 | 0.59 | 0.45 |
| 61 | 25.12 | O 78% | −0.11 | 0.31 | 0.43 | 0.21 |
| 62 | 25.23 | O 67% | 0.02 | 0.47 | 0.40 | 0.30 |
| 63 | 25.48 | O 83% | 0.03 | 0.29 | 0.05 | 0.12 |
| 64 | 25.57 | O 81% | 0.03 | 0.33 | 0.23 | 0.20 |
| 65 | 25.75 | O 78% | 0.15 | 0.42 | 0.15 | 0.24 |
| 66 | 26.14 | O 88% | 0.03 | 0.26 | 0.24 | 0.18 |
| 67 | 26.25 | O 66% | 0.12 | 0.36 | 0.51 | 0.33 |
| 68 | 26.67 | O 74% | 0.15 | 0.27 | 0.24 | 0.22 |
| 69 | 27.77 | O 69% | 0.17 | 0.20 | 0.28 | 0.22 |
| 70 | 27.87 | O 70% | 0.38 | 0.05 | 0.17 | 0.20 |
| 71 | 28.05 | O 71% | 0.17 | 0.16 | 0.20 | 0.18 |
| 72 | 28.34 | O 71% | 0.30 | 0.08 | 0.29 | 0.22 |

Over the whole mesh, with the branches numbered by frequency at each wave vector:

| Branch | Range (THz) | Mean γ | Its standard deviation | Heat capacity at 300 K (k) | Mostly |
| --- | --- | --- | --- | --- | --- |
| 1 | 0.25 to 1.74 | 3.67 | 1.30 | 0.996 | Ag 50% |
| 2 | 0.31 to 1.89 | 3.22 | 0.87 | 0.995 | Ag 49% |
| 3 | 0.54 to 1.94 | 3.32 | 0.66 | 0.994 | Ag 67% |
| 4 | 1.67 to 2.07 | 3.73 | 0.65 | 0.993 | Ag 76% |
| 5 | 1.78 to 2.19 | 3.70 | 0.79 | 0.992 | Ag 69% |
| 6 | 1.85 to 2.30 | 3.24 | 0.76 | 0.991 | Ag 59% |
| 7 | 1.97 to 2.41 | 2.98 | 0.68 | 0.989 | Ag 51% |
| 8 | 2.19 to 2.54 | 2.75 | 0.60 | 0.988 | Ag 43% |
| 9 | 2.32 to 2.67 | 2.58 | 0.86 | 0.986 | Ce 32% |
| 10 | 2.42 to 2.85 | 2.47 | 0.69 | 0.985 | Ce 35% |
| 11 | 2.50 to 3.10 | 2.32 | 0.56 | 0.983 | Ce 37% |
| 12 | 2.82 to 3.21 | 2.32 | 0.52 | 0.981 | O 37% |
| 13 | 2.95 to 3.39 | 2.18 | 0.44 | 0.978 | O 42% |
| 14 | 3.14 to 3.55 | 2.36 | 0.48 | 0.976 | O 48% |
| 15 | 3.35 to 3.69 | 2.23 | 0.43 | 0.974 | O 51% |
| 16 | 3.51 to 3.85 | 2.25 | 0.40 | 0.972 | O 49% |
| 17 | 3.64 to 3.98 | 2.20 | 0.41 | 0.970 | O 50% |
| 18 | 3.73 to 4.12 | 2.17 | 0.43 | 0.967 | O 53% |
| 19 | 3.90 to 4.32 | 1.96 | 0.36 | 0.964 | O 55% |
| 20 | 4.10 to 4.51 | 1.81 | 0.30 | 0.961 | O 53% |
| 21 | 4.30 to 4.69 | 1.88 | 0.25 | 0.958 | O 52% |
| 22 | 4.46 to 4.84 | 1.81 | 0.30 | 0.955 | O 54% |
| 23 | 4.58 to 4.92 | 1.90 | 0.26 | 0.953 | O 53% |
| 24 | 4.76 to 5.26 | 1.73 | 0.26 | 0.949 | O 64% |
| 25 | 5.06 to 5.34 | 1.75 | 0.33 | 0.944 | O 66% |
| 26 | 5.15 to 5.61 | 1.89 | 0.29 | 0.941 | O 67% |
| 27 | 5.33 to 5.69 | 1.68 | 0.22 | 0.938 | O 73% |
| 28 | 5.47 to 5.95 | 1.48 | 0.28 | 0.933 | O 82% |
| 29 | 5.61 to 6.21 | 1.57 | 0.31 | 0.928 | O 82% |
| 30 | 6.03 to 6.49 | 1.44 | 0.32 | 0.922 | O 84% |
| 31 | 6.32 to 6.81 | 1.40 | 0.27 | 0.913 | O 87% |
| 32 | 6.61 to 6.99 | 1.51 | 0.28 | 0.907 | O 85% |
| 33 | 6.74 to 7.17 | 1.54 | 0.27 | 0.902 | O 81% |
| 34 | 6.97 to 7.43 | 1.34 | 0.32 | 0.897 | O 79% |
| 35 | 7.29 to 7.62 | 1.57 | 0.23 | 0.890 | O 77% |
| 36 | 7.51 to 7.80 | 1.34 | 0.26 | 0.883 | O 79% |
| 37 | 9.73 to 10.02 | 0.17 | 0.10 | 0.816 | O 88% |
| 38 | 9.85 to 10.19 | 0.18 | 0.09 | 0.811 | O 90% |
| 39 | 10.02 to 10.38 | 0.21 | 0.08 | 0.805 | O 92% |
| 40 | 10.20 to 10.54 | 0.30 | 0.10 | 0.799 | O 92% |
| 41 | 10.41 to 10.74 | 0.32 | 0.10 | 0.792 | O 91% |
| 42 | 10.53 to 10.83 | 0.38 | 0.12 | 0.788 | O 91% |
| 43 | 10.76 to 10.98 | 0.34 | 0.07 | 0.782 | O 89% |
| 44 | 10.84 to 11.13 | 0.38 | 0.10 | 0.779 | O 90% |
| 45 | 11.00 to 11.26 | 0.34 | 0.08 | 0.773 | O 89% |
| 46 | 11.11 to 11.46 | 0.38 | 0.07 | 0.767 | O 90% |
| 47 | 11.30 to 11.62 | 0.47 | 0.12 | 0.761 | O 93% |
| 48 | 11.42 to 11.88 | 0.52 | 0.11 | 0.756 | O 93% |
| 49 | 11.62 to 12.10 | 0.48 | 0.09 | 0.748 | O 90% |
| 50 | 11.82 to 12.25 | 0.57 | 0.10 | 0.741 | O 91% |
| 51 | 12.04 to 12.37 | 0.57 | 0.08 | 0.735 | O 91% |
| 52 | 12.20 to 12.52 | 0.55 | 0.10 | 0.730 | O 90% |
| 53 | 12.37 to 12.65 | 0.55 | 0.10 | 0.724 | O 89% |
| 54 | 12.51 to 12.77 | 0.52 | 0.08 | 0.718 | O 88% |
| 55 | 12.65 to 12.97 | 0.52 | 0.05 | 0.714 | O 87% |
| 56 | 12.90 to 13.31 | 0.57 | 0.02 | 0.702 | O 88% |
| 57 | 22.57 to 22.98 | 0.48 | 0.02 | 0.367 | O 72% |
| 58 | 22.78 to 23.39 | 0.45 | 0.03 | 0.357 | O 73% |
| 59 | 23.33 to 23.94 | 0.48 | 0.02 | 0.341 | O 75% |
| 60 | 23.82 to 24.52 | 0.40 | 0.04 | 0.327 | O 80% |
| 61 | 24.99 to 25.23 | 0.21 | 0.03 | 0.301 | O 78% |
| 62 | 25.13 to 25.47 | 0.22 | 0.03 | 0.297 | O 76% |
| 63 | 25.26 to 25.66 | 0.21 | 0.03 | 0.293 | O 80% |
| 64 | 25.40 to 25.79 | 0.21 | 0.03 | 0.289 | O 77% |
| 65 | 25.76 to 26.15 | 0.27 | 0.04 | 0.280 | O 76% |
| 66 | 25.89 to 26.34 | 0.25 | 0.03 | 0.275 | O 75% |
| 67 | 26.23 to 27.11 | 0.21 | 0.03 | 0.264 | O 75% |
| 68 | 26.62 to 27.45 | 0.17 | 0.02 | 0.252 | O 74% |
| 69 | 27.46 to 27.81 | 0.18 | 0.02 | 0.241 | O 72% |
| 70 | 27.61 to 28.16 | 0.19 | 0.01 | 0.235 | O 71% |
| 71 | 28.03 to 28.62 | 0.19 | 0.02 | 0.227 | O 70% |
| 72 | 28.31 to 29.03 | 0.18 | 0.01 | 0.217 | O 69% |

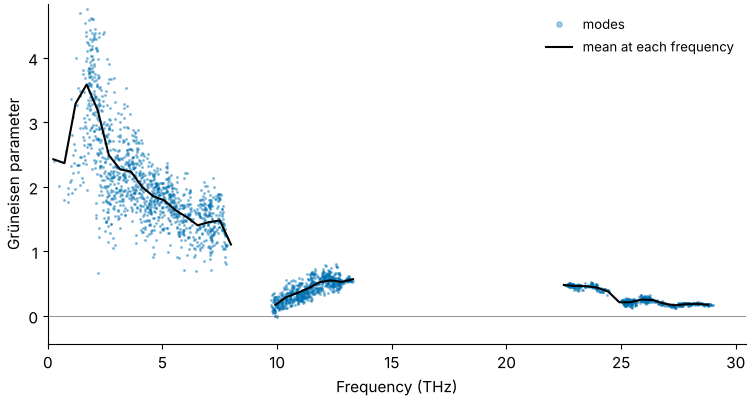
The volume Grüneisen parameters of 2,500 modes of F1 picked at random from the mesh, of which 15 lie outside the plot. A positive one softens as the crystal swells. Modes with a negative one hold 0.1% of the heat capacity at 300 K.

#### Expansion to first order

Warming at a fixed cell builds up a thermal pressure, positive in compression, whose slope with temperature is Σ c·γᵢ/V over the modes, where c is a mode's heat capacity. Letting the cell yield turns that into α = S·Σ c·γ/V. At 300 K, Cv = 2.2605 k per atom and V = 12.809 Å³ per atom, so Cv/V = 2.4366 MPa/K.

| Direction | γ, weighted by heat capacity | Thermal pressure's slope (MPa/K) | α (10⁻⁶/K) |
| --- | --- | --- | --- |
| xx | 1.651 | 4.023 | 19.62 |
| yy | 1.601 | 3.901 | 18.41 |
| zz | 1.397 | 3.404 | 7.51 |
| yz | 0.070 | 0.170 | 15.45 |
| xz | 0.054 | 0.132 | 10.81 |
| xy | −0.300 | −0.732 | −17.64 |

The first three add up to a volume coefficient of 45.5×10⁻⁶/K, and the shears are engineering strains. The tensor's principal values are −0.6, 18.2, 28.0×10⁻⁶/K. Zero-point motion alone swells the static cell by 0.63% in volume. The heat capacity at constant pressure adds T·V·α·C·α, which is 0.0538 k per atom at 300 K.

| T (K) | γ = αBV/Cv | α along a (10⁻⁶/K) | along b | along c | α volume | Volume over the static one (%) | Cp (J/(K mol of atoms)) |
| --- | --- | --- | --- | --- | --- | --- | --- |
| 30 | 3.070 | 4.00 | 2.48 | 1.91 | 9.87 | 0.635 | 2.056 |
| 40 | 2.872 | 6.51 | 3.88 | 2.70 | 15.25 | 0.647 | 3.399 |
| 50 | 2.714 | 8.77 | 5.18 | 3.24 | 19.87 | 0.665 | 4.694 |
| 75 | 2.419 | 12.88 | 7.61 | 4.20 | 28.29 | 0.726 | 7.517 |
| 100 | 2.199 | 15.28 | 9.03 | 4.95 | 33.58 | 0.804 | 9.843 |
| 125 | 2.033 | 16.73 | 9.88 | 5.57 | 37.06 | 0.892 | 11.775 |
| 150 | 1.910 | 17.66 | 10.42 | 6.07 | 39.47 | 0.988 | 13.377 |
| 200 | 1.740 | 18.72 | 11.01 | 6.81 | 42.52 | 1.194 | 15.873 |
| 250 | 1.628 | 19.28 | 11.30 | 7.33 | 44.34 | 1.411 | 17.760 |
| 300 | 1.548 | 19.62 | 11.45 | 7.72 | 45.54 | 1.636 | 19.242 |
| 350 | 1.491 | 19.83 | 11.54 | 8.01 | 46.38 | 1.866 | 20.422 |
| 400 | 1.448 | 19.98 | 11.60 | 8.23 | 46.98 | 2.100 | 21.369 |
| 450 | 1.416 | 20.08 | 11.63 | 8.40 | 47.44 | 2.336 | 22.136 |
| 500 | 1.392 | 20.16 | 11.66 | 8.54 | 47.78 | 2.574 | 22.766 |
| 600 | 1.357 | 20.26 | 11.69 | 8.73 | 48.27 | 3.054 | 23.729 |
| 700 | 1.336 | 20.32 | 11.71 | 8.86 | 48.58 | 3.539 | 24.434 |
| 800 | 1.321 | 20.36 | 11.72 | 8.95 | 48.79 | 4.025 | 24.978 |
| 900 | 1.310 | 20.39 | 11.73 | 9.01 | 48.94 | 4.514 | 25.418 |
| 1000 | 1.303 | 20.41 | 11.73 | 9.05 | 49.05 | 5.004 | 25.791 |

Under 30 K the mesh is too coarse for the few modes that count.

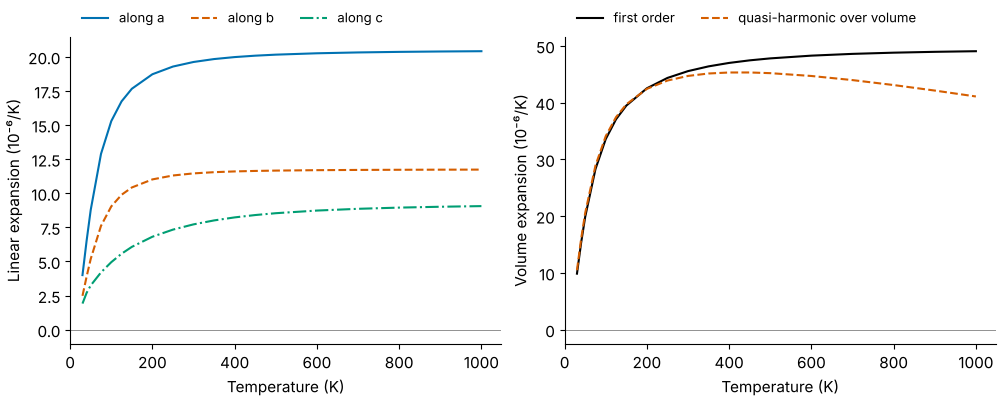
The coefficients of thermal expansion of F1, along the conventional cell's axes to first order (left) and of its volume (right). The quasi-harmonic curve ends where its least free energy leaves the volumes in the fit, or at 1,000 K.

#### The quasi-harmonic approximation over volume

At each of these volumes the cell's shape and the atoms were relaxed in the static potential, and the phonons were calculated again. Energies are in meV per atom, the static one being measured from the static minimum.

| Change (%) | Volume (Å³/atom) | Static energy | Static pressure (GPa) | Lowest mode (THz) | Mean (THz) | Phonons' free energy at 0 K | 300 K | 600 K | 900 K | In the fit |
| --- | --- | --- | --- | --- | --- | --- | --- | --- | --- | --- |
| −3.5 | 12.360 | 4.39 | 3.250 | 0.27 | 11.245 | 69.76 | 35.79 | −57.98 | −187.96 | no |
| −2.0 | 12.552 | 1.39 | 1.780 | 0.26 | 11.147 | 69.15 | 34.38 | −60.59 | −191.80 | no |
| −1.0 | 12.681 | 0.34 | 0.859 | 0.27 | 11.090 | 68.80 | 33.58 | −62.04 | −193.94 | yes |
| 0.0 | 12.809 | 0.00 | 0.000 | 0.26 | 11.021 | 68.37 | 32.45 | −64.15 | −197.06 | yes |
| 1.0 | 12.937 | 0.32 | −0.798 | 0.25 | 10.954 | 67.95 | 31.34 | −66.24 | −200.15 | yes |
| 2.0 | 13.065 | 1.26 | −1.536 | 0.23 | 10.890 | 67.56 | 30.29 | −68.21 | −203.06 | yes |
| 3.5 | 13.257 | 3.72 | −2.535 | 0.23 | 10.802 | 67.01 | 28.80 | −70.99 | −207.17 | yes |
| 5.0 | 13.449 | 7.30 | −3.427 | 0.21 | 10.734 | 66.59 | 27.62 | −73.20 | −210.44 | yes |
| 7.0 | 13.705 | 13.63 | −4.473 | 0.20 | 10.639 | 66.00 | 25.86 | −76.51 | −215.33 | yes |
| 9.5 | 14.025 | 23.59 | −5.444 | 0.14i | 10.527 | 65.30 | 23.28 | −81.46 | −222.69 | no |

Modes that are imaginary or under 0.1 THz are left out of the sums, and take their entropy with them. So the fit uses the longest run of volumes round the static one in which a real lowest mode keeps a third of its frequency, the share that is left out changes by under 0.05%, the cell relaxed, and the results lie on smooth curves.

The static energy is fitted by a third-order Birch–Murnaghan curve, which gives the calculated pressures within 0.02 GPa, and the phonons' free energy by a parabola, which misses it at 300 K by at most 0.106 meV per atom. Their sum F is least at the equilibrium volume. There B = V·∂²F/∂V², α = (∂s/∂V)/B with s the entropy, and Cp = Cv + T·V·B·α².

| T (K) | Volume (Å³/atom) | B (GPa) | α volume (10⁻⁶/K) | The same to first order | Cp (J/(K mol of atoms)) |
| --- | --- | --- | --- | --- | --- |
| 0 | 12.8893 | 82.5 | 0.0 | 0.0 | 0.000 |
| 50 | 12.8947 | 82.2 | 20.6 | 19.9 | 4.786 |
| 75 | 12.9027 | 82.0 | 28.9 | 28.3 | 7.608 |
| 100 | 12.9129 | 81.8 | 34.1 | 33.6 | 9.925 |
| 125 | 12.9247 | 81.6 | 37.4 | 37.1 | 11.845 |
| 150 | 12.9370 | 81.5 | 39.7 | 39.5 | 13.436 |
| 200 | 12.9639 | 81.1 | 42.4 | 42.5 | 15.912 |
| 250 | 12.9918 | 80.8 | 43.9 | 44.3 | 17.776 |
| 300 | 13.0208 | 80.6 | 44.7 | 45.5 | 19.235 |
| 350 | 13.0500 | 80.3 | 45.1 | 46.4 | 20.389 |
| 400 | 13.0794 | 80.1 | 45.3 | 47.0 | 21.306 |
| 450 | 13.1091 | 79.9 | 45.3 | 47.4 | 22.042 |
| 500 | 13.1389 | 79.7 | 45.2 | 47.8 | 22.636 |
| 600 | 13.1980 | 79.5 | 44.7 | 48.3 | 23.523 |
| 700 | 13.2567 | 79.4 | 44.0 | 48.6 | 24.139 |
| 800 | 13.3146 | 79.3 | 43.1 | 48.8 | 24.585 |
| 900 | 13.3715 | 79.4 | 42.1 | 48.9 | 24.918 |
| 1000 | 13.4271 | 79.6 | 41.1 | 49.0 | 25.172 |

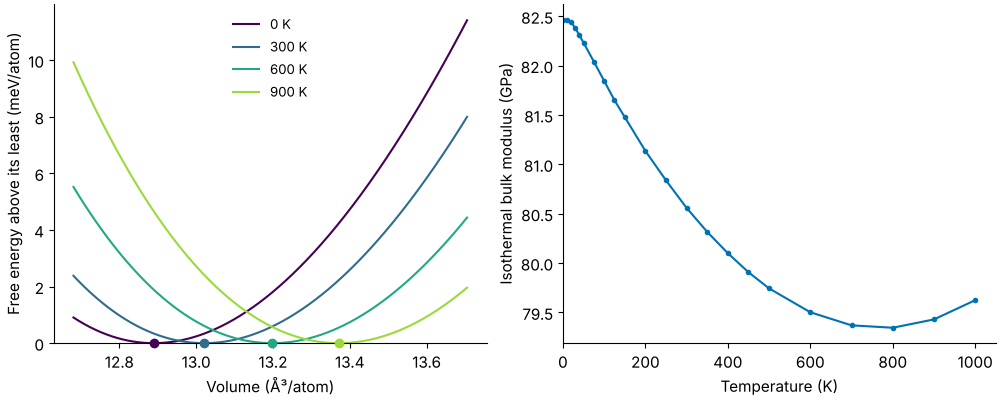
The fitted quasi-harmonic free energy of F1 against volume, each curve measured from its own lowest value, with a dot on each minimum that lies inside the range (left). The bulk modulus is the curvature at the minimum (right).

#### Error bars

The first-order calculation was repeated with a supercell of 1440 atoms, a mesh of 6×6×6 and strains of ±1.0%. Its lowest mode is 0.36 THz. At 300 K the two runs give the following.

| Run | α along a (10⁻⁶/K) | along b | along c | α volume | γ = αBV/Cv | Static B (GPa) | Cp (J/(K mol of atoms)) | Entropy (J/(K mol of atoms)) |
| --- | --- | --- | --- | --- | --- | --- | --- | --- |
| Main | 19.62 | 11.45 | 7.72 | 45.54 | 1.55 | 82.85 | 19.24 | 23.19 |
| Repeated | 21.43 | 15.16 | −0.61 | 43.80 | 1.49 | 82.89 | 19.25 | 23.19 |

The fit over volume was repeated without an outer volume.

| Fit | B (GPa) | α volume (10⁻⁶/K) |
| --- | --- | --- |
| All volumes | 80.56 | 44.69 |
| Without the smallest | 80.38 | 44.58 |
| Without the largest | 83.12 | 43.29 |

| Value | Source | Arithmetic | Change |
| --- | --- | --- | --- |
| Volume expansion, first order (10⁻⁶/K) | supercell, mesh and strain | 43.80 − 45.54 | −1.74 |
| Volume expansion, first order (10⁻⁶/K) | the two theories | 44.69 − 45.54 | −0.85 |
| Volume expansion, quasi-harmonic over volume (10⁻⁶/K) | the two theories | 45.54 − 44.69 | 0.85 |
| Volume expansion, quasi-harmonic over volume (10⁻⁶/K) | the fit's range | 43.29 − 44.69 | −1.40 |
| Grüneisen parameter, αBV/Cv | supercell, mesh and strain | 1.49 − 1.55 | −0.06 |
| Grüneisen parameter, αBV/Cv | the two theories | −0.85 × 0.0340, which is BV/Cv in 10⁶ K | −0.03 |
| Cp (J/(K mol of atoms)) | supercell, mesh and strain | 19.25 − 19.24 | 0.01 |
| Cp (J/(K mol of atoms)) | the expansion's bar | 2 × 1.94/46.78 × 0.45, which is Cp − Cv; 46.78 is the sum of the principal expansions without their signs | 0.04 |
| Vibrational entropy (J/(K mol of atoms)) | supercell, mesh and strain | 23.19 − 23.19 | 0.00 |
| Static bulk modulus (GPa) | supercell, mesh and strain | 82.89 − 82.85 | 0.04 |
| Bulk modulus, quasi-harmonic over volume (GPa) | the fit's range | 83.12 − 80.56 | 2.56 |

A value's bar is the root of the sum of the squares of its changes, and at least one in the last place that is printed.

### The polymorph's values

| At 300 K | Value | Error bar | The bar covers |
| --- | --- | --- | --- |
| Volume expansion, first order (10⁻⁶/K) | 45.5 | ±1.9 | supercell, mesh and strain; the two theories |
| Volume expansion, quasi-harmonic over volume (10⁻⁶/K) | 44.7 | ±1.6 | the two theories; the fit's range |
| Grüneisen parameter, αBV/Cv | 1.55 | ±0.07 | supercell, mesh and strain; the two theories |
| Cp (J/(K mol of atoms)) | 19.24 | ±0.04 | supercell, mesh and strain; the expansion's bar |
| Vibrational entropy (J/(K mol of atoms)) | 23.19 | ±0.01 | supercell, mesh and strain |
| Static bulk modulus (GPa) | 82.9 | ±0.1 | supercell, mesh and strain |
| Bulk modulus, quasi-harmonic over volume (GPa) | 80.6 | ±2.6 | the fit's range |
| Cp (J/(g K)) | 0.481 | ±0.001 | supercell, mesh and strain; the expansion's bar |
| Debye temperature of the hot limit, from the mean square frequency (K) | 868 | not calculated | nothing |

The linear expansion of F1 at 300 K, to first order and in 10⁻⁶/K, is:

| Run | Along a | Along b | Along c | Least principal value | Middle | Greatest |
| --- | --- | --- | --- | --- | --- | --- |
| Main | 19.6 | 11.5 | 7.7 | −0.6 | 18.2 | 28.0 |
| Repeated with other settings | 21.4 | 15.2 | −0.6 | −6.3 | 17.7 | 32.4 |

As a test, six supercells were drawn from the harmonic phonons' own distribution of displacements, with zero-point motion. This is the rms force that the harmonic constants miss in them, as a share of the whole, at the first of 100, 300 and 600 K where it passes 40%. The test's supercell is smaller than the phonons', and has harmonic constants of its own. A large share need not shift an element's mean frequency much.

| T (K) | All atoms of F1 | O | Cr | Ag | Ce |
| --- | --- | --- | --- | --- | --- |
| 300 | 23% | 24% | 21% | 41% | 26% |

No bar covers anharmonicity beyond the quasi-harmonic level or the functional's error. The potential has no spins, so magnetic order, its heat capacity and its coupling to the lattice are left out. For Ag in F1 41% of the rms force isn't harmonic at 300 K, so that element's motion is rough from there. No separate long-range electric term is added to the phonons, so the splitting of longitudinal from transverse optical modes is missing at Γ and rough near it. Values above room temperature assume that the phase survives. The electrons' heat capacity is left out.

## Powder patterns and thermal motion of polymorph F1

DFT here is VASP in r²SCAN+rVV10.

The phonons here are calculated in the learned interatomic potential that was used for the structure search.

A powder pattern is how a laboratory would recognise the phase. The lines' places follow from the cell by Bragg's law, λ = 2d sin θ, and their strengths from the structure factor F = Σ f·exp(−2π² g·U·g)·exp(2πi g·r), summed over the atoms. Here g is the reciprocal vector of length 1/d, r an atom's place, U its tensor of mean square displacements, and f its scattering strength. For X-rays f starts at the atomic number and falls with sin θ/λ, and for neutrons it's a fixed length, which doesn't grow with the atomic number. Both come from standard tables for neutral, natural atoms. The wavelength is set to λ = 1.5406 Å (copper Kα₁) throughout.

Polymorph F1's values are those of ordering F1-1 (P-1, 24 atoms) alone. It stands for 99% of the weight at 300 K, which is its own and that of any other orderings that weren't calculated and are assigned to it. It is periodic, so disorder among the sites isn't included.

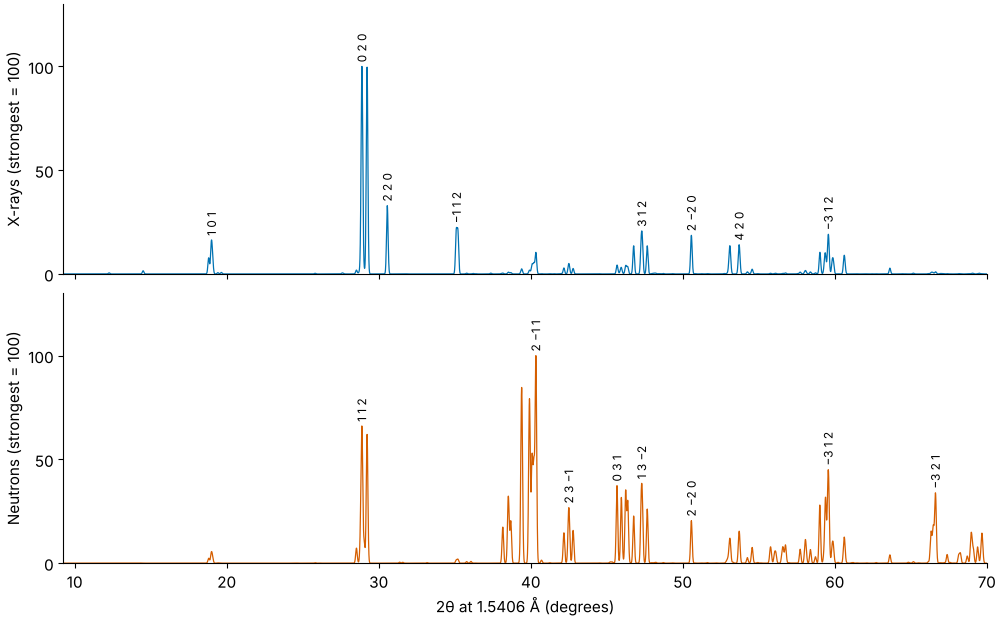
The calculated powder pattern of F1, for X-rays (top) and neutrons (bottom). Lines are given a full width of 0.12°, and some strong peaks are labelled, in the conventional cell of F1, by the reflection that adds the most at their top.

### Polymorph F1

DFT's static cell, in P-1, has a = 6.784, b = 6.887 and c = 7.190 Å, with α = 89.7°, β = 89.7° and γ = 63.0°. The thermal strain comes from the learned potential's phonons in twelve strained cells. To first order it is the elastic compliance times Σ E·γ/V, where E is a mode's energy with its zero-point part, γ its Grüneisen tensor and V the volume. At 300 K that gives 0.64%, 0.36% and 0.34% along a, b and c. The cell then has a = 6.827, b = 6.912 and c = 7.214 Å, with α = 89.3°, β = 89.5° and γ = 63.4°, which is 1.6% larger in volume. The fractional coordinates are left as DFT's.

#### Thermal motion

An atom of mass m has U = Σ E·e·e*/(m·ω²), averaged over the mesh's wave vectors and summed over the branches, where E is a mode's energy with its zero-point part and e the atom's part of its eigenvector. These come from the learned potential's harmonic phonons, on a mesh of 10×10×8. A finite mesh misses a little of the longest waves' motion. At 300 K the distinct sites have the following, in Å², with B = 8π²U for the mean.

| Element and Wyckoff letter | x | y | z | Least U | Middle | Greatest | Mean U | B |
| --- | --- | --- | --- | --- | --- | --- | --- | --- |
| O i | 0.1342 | 0.2730 | 0.5557 | 0.0074 | 0.0128 | 0.0157 | 0.0120 | 0.95 |
| O i | 0.2580 | 0.6503 | 0.5712 | 0.0096 | 0.0162 | 0.0211 | 0.0156 | 1.23 |
| O i | 0.5155 | 0.8873 | 0.7023 | 0.0092 | 0.0162 | 0.0204 | 0.0153 | 1.21 |
| O i | 0.8965 | 0.0090 | 0.6837 | 0.0075 | 0.0125 | 0.0178 | 0.0126 | 1.00 |
| O i | 0.3629 | 0.2278 | 0.9399 | 0.0081 | 0.0149 | 0.0185 | 0.0138 | 1.09 |
| O i | 0.9843 | 0.6114 | 0.8210 | 0.0071 | 0.0092 | 0.0146 | 0.0103 | 0.82 |
| O i | 0.2258 | 0.8653 | 0.9414 | 0.0068 | 0.0095 | 0.0140 | 0.0101 | 0.80 |
| O i | 0.6098 | 0.4908 | 0.8222 | 0.0079 | 0.0141 | 0.0163 | 0.0128 | 1.01 |
| Cr i | 0.4978 | 0.7519 | 0.8801 | 0.0053 | 0.0080 | 0.0093 | 0.0075 | 0.60 |
| Cr i | 0.0003 | 0.7487 | 0.6289 | 0.0055 | 0.0068 | 0.0092 | 0.0071 | 0.56 |
| Ag i | 0.5014 | 0.2486 | 0.6172 | 0.0121 | 0.0174 | 0.0197 | 0.0164 | 1.29 |
| Ce i | 0.0012 | 0.2499 | 0.8643 | 0.0058 | 0.0071 | 0.0072 | 0.0067 | 0.53 |

| T (K) | Mean U of O | Mean U of Cr | Mean U of Ag | Mean U of Ce |
| --- | --- | --- | --- | --- |
| 0 | 0.0041 | 0.0017 | 0.0023 | 0.0012 |
| 100 | 0.0058 | 0.0029 | 0.0058 | 0.0025 |
| 200 | 0.0091 | 0.0051 | 0.0110 | 0.0045 |
| 300 | 0.0128 | 0.0073 | 0.0164 | 0.0067 |
| 400 | 0.0166 | 0.0097 | 0.0217 | 0.0089 |
| 600 | 0.0245 | 0.0143 | 0.0325 | 0.0132 |
| 900 | 0.0364 | 0.0214 | 0.0488 | 0.0198 |

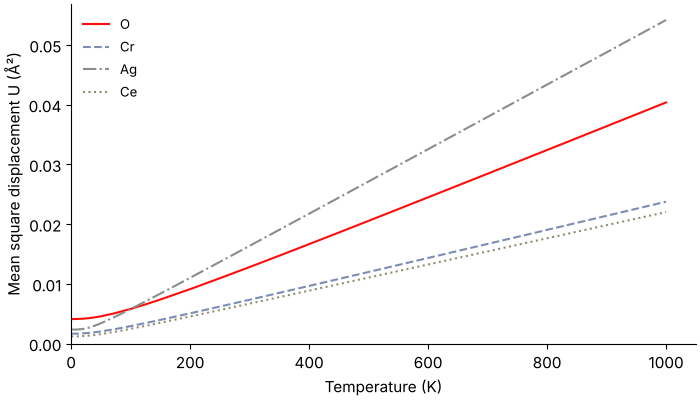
The harmonic mean square displacement along one direction in F1, averaged over directions and over each element's atoms. What remains at 0 K is zero-point motion.

#### The strongest X-ray line, worked through

For 1 1 2, d = 3.0855 Å, so 2θ = 28.91° and sin θ/λ = 0.1620 per Å. Each element's sum is over its atoms in the calculated cell of 24, and holds their phases and thermal factors.

| Element | f (electrons) | Sum, real part | Imaginary part |
| --- | --- | --- | --- |
| O | 6.27 | 0.356 | 0.000 |
| Cr | 19.59 | 3.930 | 0.000 |
| Ag | 40.44 | 1.914 | 0.000 |
| Ce | 48.76 | 1.956 | 0.000 |

Adding f times each sum gives |F| = 252.0 electrons. The line's strength is |F|² times the number of equivalent reflections, 2, times the Lorentz and polarisation factor (1 + cos²2θ)/(sin²θ·cos θ) = 29.3. Neutrons have the same form without the factor 1 + cos²2θ.

#### Lines

From 2θ = 3.1° to 70°, 121 distinct reflections reach 1% of the strongest for X-rays or for neutrons. Reflections that overlap are listed apart.

| h k l | d (Å) | 2θ (°) | Equivalents | X-ray F (electrons) | X-ray strength (strongest = 100) | Neutron F (fm) | Neutron strength (strongest = 100) |
| --- | --- | --- | --- | --- | --- | --- | --- |
| 1 0 0 | 6.1027 | 14.50 | 2 | 21.2 | 3.0 | 0.5 | 0.1 |
| 0 1 1 | 4.7127 | 18.81 | 2 | 61.9 | 14.8 | 6.6 | 4.8 |
| 0 1 −1 | 4.6722 | 18.98 | 2 | 61.4 | 14.3 | 7.0 | 5.4 |
| 1 0 1 | 4.6672 | 19.00 | 2 | 58.5 | 13.0 | 6.3 | 4.4 |
| 1 0 −1 | 4.6510 | 19.07 | 2 | 57.0 | 12.2 | 6.8 | 5.0 |
| 1 1 1 | 4.5674 | 19.42 | 2 | 18.1 | 1.2 | 1.6 | 0.3 |
| 1 1 −1 | 4.5157 | 19.64 | 2 | 20.1 | 1.4 | 0.1 | 0.0 |
| 1 2 1 | 3.1256 | 28.53 | 2 | 43.4 | 3.1 | 17.0 | 14.6 |
| 1 2 −1 | 3.0972 | 28.80 | 2 | 41.5 | 2.7 | 18.4 | 16.8 |
| 2 1 1 | 3.0928 | 28.84 | 2 | 45.4 | 3.3 | 18.1 | 16.1 |
| 0 2 0 | 3.0891 | 28.88 | 2 | 251.6 | 99.9 | 35.4 | 61.8 |
| 1 1 2 | 3.0855 | 28.91 | 2 | 252.0 | 100.0 | 37.2 | 67.8 |
| 2 1 −1 | 3.0719 | 29.04 | 2 | 44.9 | 3.1 | 19.9 | 19.4 |
| 1 1 −2 | 3.0536 | 29.22 | 2 | 251.0 | 96.9 | 36.4 | 64.0 |
| 2 0 0 | 3.0514 | 29.24 | 2 | 253.0 | 98.4 | 37.3 | 66.8 |
| 2 2 0 | 2.9226 | 30.56 | 2 | 212.3 | 63.0 | 1.4 | 0.1 |
| −1 1 2 | 2.5546 | 35.10 | 2 | 191.1 | 37.9 | 9.3 | 3.0 |
| 1 −1 2 | 2.5469 | 35.21 | 2 | 190.4 | 37.3 | 10.5 | 3.7 |
| 1 2 2 | 2.5073 | 35.78 | 2 | 26.5 | 0.7 | 6.7 | 1.5 |
| 2 1 2 | 2.4884 | 36.06 | 2 | 12.5 | 0.2 | 7.3 | 1.7 |
| 0 2 2 | 2.3564 | 38.16 | 2 | 30.3 | 0.8 | 34.9 | 35.8 |
| 0 2 −2 | 2.3361 | 38.51 | 2 | 27.5 | 0.6 | 36.6 | 38.8 |
| 2 0 2 | 2.3336 | 38.55 | 2 | 36.9 | 1.1 | 34.2 | 33.8 |
| 2 0 −2 | 2.3255 | 38.69 | 2 | 38.7 | 1.3 | 37.9 | 41.3 |
| 1 3 0 | 2.2864 | 39.38 | 2 | 56.2 | 2.5 | 58.3 | 94.5 |
| 2 2 2 | 2.2837 | 39.43 | 2 | 58.0 | 2.7 | 60.1 | 100.0 |
| 2 2 −2 | 2.2579 | 39.90 | 2 | 44.4 | 1.5 | 55.2 | 82.5 |
| 3 1 0 | 2.2558 | 39.93 | 2 | 52.7 | 2.2 | 58.2 | 91.8 |
| −1 2 1 | 2.2485 | 40.07 | 2 | 31.0 | 0.7 | 27.0 | 19.6 |
| 0 1 3 | 2.2474 | 40.09 | 2 | 101.0 | 7.9 | 55.5 | 82.7 |
| 1 −2 1 | 2.2414 | 40.20 | 2 | 104.7 | 8.4 | 53.4 | 76.2 |
| 1 0 3 | 2.2398 | 40.23 | 2 | 37.8 | 1.1 | 26.5 | 18.8 |
| 1 0 −3 | 2.2344 | 40.33 | 2 | 110.1 | 9.2 | 53.1 | 75.1 |
| −2 1 1 | 2.2344 | 40.33 | 2 | 34.8 | 0.9 | 28.5 | 21.5 |
| 0 1 −3 | 2.2342 | 40.34 | 2 | 25.1 | 0.5 | 29.0 | 22.4 |
| 2 −1 1 | 2.2335 | 40.35 | 2 | 110.1 | 9.2 | 56.7 | 85.4 |
| 1 1 −3 | 2.2146 | 40.71 | 2 | 10.2 | 0.1 | 10.1 | 2.7 |
| 2 3 1 | 2.1406 | 42.18 | 2 | 89.3 | 5.5 | 35.0 | 30.2 |
| 2 3 −1 | 2.1261 | 42.48 | 2 | 92.7 | 5.8 | 37.5 | 34.1 |
| 3 2 1 | 2.1237 | 42.53 | 2 | 86.4 | 5.1 | 34.0 | 28.0 |
| 3 2 −1 | 2.1117 | 42.79 | 2 | 86.8 | 5.0 | 36.9 | 32.5 |
| −1 1 3 | 2.0036 | 45.22 | 2 | 7.0 | 0.0 | 7.5 | 1.2 |
| 1 −1 3 | 1.9980 | 45.35 | 2 | 5.3 | 0.0 | 7.4 | 1.2 |
| 0 3 1 | 1.9848 | 45.67 | 2 | 106.5 | 6.5 | 60.0 | 76.9 |
| 1 2 3 | 1.9833 | 45.71 | 2 | 58.0 | 1.9 | 1.2 | 0.0 |
| 0 3 −1 | 1.9757 | 45.89 | 2 | 55.5 | 1.8 | 2.0 | 0.1 |
| 2 1 3 | 1.9731 | 45.96 | 2 | 94.9 | 5.1 | 55.4 | 64.9 |
| −2 1 2 | 1.9692 | 46.06 | 2 | 11.5 | 0.1 | 9.4 | 1.9 |
| 1 2 −3 | 1.9616 | 46.24 | 2 | 107.4 | 6.5 | 58.3 | 71.2 |
| 3 0 1 | 1.9597 | 46.29 | 2 | 54.4 | 1.7 | 0.6 | 0.0 |
| 2 1 −3 | 1.9569 | 46.36 | 2 | 46.4 | 1.2 | 2.3 | 0.1 |
| 3 0 −1 | 1.9561 | 46.38 | 2 | 96.5 | 5.2 | 53.8 | 60.3 |
| 1 3 2 | 1.9407 | 46.77 | 2 | 218.0 | 26.0 | 47.8 | 46.8 |
| 1 3 −2 | 1.9215 | 47.27 | 2 | 221.1 | 26.1 | 51.5 | 53.5 |
| 3 1 2 | 1.9187 | 47.34 | 2 | 219.2 | 25.5 | 49.6 | 49.4 |
| 3 1 −2 | 1.9065 | 47.66 | 2 | 220.3 | 25.4 | 51.8 | 53.3 |
| 2 −2 0 | 1.8039 | 50.56 | 2 | 200.8 | 18.5 | 35.0 | 22.0 |
| 0 0 4 | 1.8034 | 50.57 | 2 | 195.8 | 17.6 | 33.9 | 20.7 |
| 1 −3 0 | 1.7304 | 52.87 | 2 | 9.1 | 0.0 | 8.2 | 1.1 |
| 1 1 4 | 1.7289 | 52.92 | 2 | 13.8 | 0.1 | 8.3 | 1.2 |
| 0 1 −4 | 1.7271 | 52.98 | 2 | 43.4 | 0.8 | 13.6 | 3.1 |
| 2 4 0 | 1.7243 | 53.07 | 2 | 191.3 | 15.0 | 28.0 | 13.0 |
| 3 3 2 | 1.7226 | 53.12 | 2 | 191.8 | 15.1 | 30.5 | 15.4 |
| 3 3 −2 | 1.7060 | 53.68 | 2 | 192.0 | 14.7 | 30.8 | 15.5 |
| 4 2 0 | 1.7046 | 53.73 | 2 | 195.6 | 15.3 | 34.8 | 19.7 |
| −1 2 3 | 1.6896 | 54.25 | 2 | 68.6 | 1.8 | 18.5 | 5.5 |
| −2 1 3 | 1.6809 | 54.55 | 2 | 56.7 | 1.2 | 17.5 | 4.9 |
| 1 −2 3 | 1.6806 | 54.56 | 2 | 68.8 | 1.8 | 19.1 | 5.8 |
| 2 −1 3 | 1.6799 | 54.59 | 2 | 59.3 | 1.4 | 18.6 | 5.5 |
| 1 4 1 | 1.6476 | 55.75 | 2 | 32.9 | 0.4 | 23.8 | 8.7 |
| 2 3 3 | 1.6462 | 55.80 | 2 | 28.0 | 0.3 | 24.8 | 9.4 |
| 1 4 −1 | 1.6399 | 56.03 | 2 | 32.9 | 0.4 | 23.9 | 8.7 |
| 3 2 3 | 1.6375 | 56.12 | 2 | 37.4 | 0.5 | 24.5 | 9.1 |
| 2 3 −3 | 1.6266 | 56.53 | 2 | 28.1 | 0.3 | 24.5 | 9.0 |
| 4 1 1 | 1.6246 | 56.61 | 2 | 32.6 | 0.4 | 28.3 | 12.0 |
| 3 2 −3 | 1.6211 | 56.74 | 2 | 37.6 | 0.5 | 27.0 | 10.9 |
| 4 1 −1 | 1.6202 | 56.77 | 2 | 38.5 | 0.5 | 23.3 | 8.1 |
| 3 4 1 | 1.5959 | 57.72 | 2 | 71.2 | 1.7 | 30.8 | 13.8 |
| 2 1 −4 | 1.5883 | 58.02 | 2 | 40.1 | 0.5 | 8.5 | 1.0 |
| 3 4 −1 | 1.5876 | 58.05 | 2 | 71.0 | 1.7 | 32.9 | 15.6 |
| 4 3 1 | 1.5862 | 58.11 | 2 | 70.2 | 1.6 | 27.3 | 10.7 |
| 4 3 −1 | 1.5790 | 58.40 | 2 | 74.9 | 1.9 | 30.8 | 13.5 |
| 0 3 3 | 1.5709 | 58.73 | 2 | 56.9 | 1.1 | 21.1 | 6.3 |
| −1 3 2 | 1.5640 | 59.01 | 2 | 200.9 | 13.0 | 63.4 | 56.5 |
| 0 2 4 | 1.5634 | 59.04 | 2 | 153.3 | 7.6 | 3.9 | 0.2 |
| 2 4 2 | 1.5628 | 59.06 | 2 | 5.7 | 0.0 | 10.7 | 1.6 |
| 0 3 −3 | 1.5574 | 59.29 | 2 | 58.4 | 1.1 | 22.1 | 6.8 |
| 1 −3 2 | 1.5563 | 59.33 | 2 | 159.2 | 8.1 | 0.9 | 0.0 |
| 3 0 3 | 1.5557 | 59.36 | 2 | 69.1 | 1.5 | 24.7 | 8.5 |
| 2 0 4 | 1.5549 | 59.39 | 2 | 198.6 | 12.5 | 63.9 | 56.8 |
| 0 2 −4 | 1.5515 | 59.54 | 2 | 196.0 | 12.1 | 59.7 | 49.4 |
| 3 −1 2 | 1.5506 | 59.57 | 2 | 158.0 | 7.9 | 2.3 | 0.1 |
| 3 0 −3 | 1.5503 | 59.59 | 2 | 69.8 | 1.5 | 23.7 | 7.8 |
| 2 0 −4 | 1.5501 | 59.59 | 2 | 155.1 | 7.6 | 1.2 | 0.0 |
| −3 1 2 | 1.5500 | 59.60 | 2 | 199.9 | 12.6 | 62.8 | 54.5 |
| 4 2 2 | 1.5464 | 59.75 | 2 | 9.5 | 0.0 | 9.3 | 1.2 |
| 0 4 0 | 1.5445 | 59.83 | 2 | 180.9 | 10.2 | 32.9 | 14.9 |
| 2 2 4 | 1.5428 | 59.91 | 2 | 176.1 | 9.7 | 32.0 | 14.0 |
| 2 2 −4 | 1.5268 | 60.60 | 2 | 176.8 | 9.5 | 32.9 | 14.6 |
| 4 0 0 | 1.5257 | 60.65 | 2 | 180.2 | 9.8 | 32.7 | 14.4 |
| 4 4 0 | 1.4613 | 63.62 | 2 | 139.9 | 5.3 | 25.6 | 8.2 |
| 2 −1 4 | 1.4301 | 65.18 | 2 | 33.4 | 0.3 | 9.3 | 1.1 |
| 2 3 4 | 1.4114 | 66.16 | 2 | 35.5 | 0.3 | 10.3 | 1.3 |
| −2 3 1 | 1.4083 | 66.32 | 2 | 24.9 | 0.2 | 40.5 | 19.4 |
| 0 1 5 | 1.4076 | 66.36 | 2 | 69.6 | 1.2 | 31.1 | 11.5 |
| 2 −3 1 | 1.4059 | 66.45 | 2 | 67.1 | 1.1 | 32.8 | 12.7 |
| 1 0 5 | 1.4051 | 66.49 | 2 | 9.1 | 0.0 | 45.4 | 24.3 |
| −3 2 1 | 1.4030 | 66.60 | 2 | 16.3 | 0.1 | 47.0 | 26.0 |
| 1 0 −5 | 1.4029 | 66.61 | 2 | 55.7 | 0.8 | 34.8 | 14.2 |
| 0 1 −5 | 1.4022 | 66.65 | 2 | 26.7 | 0.2 | 42.0 | 20.8 |
| 3 −2 1 | 1.4021 | 66.65 | 2 | 66.5 | 1.1 | 34.4 | 13.9 |
| 1 4 3 | 1.3885 | 67.39 | 2 | 34.0 | 0.3 | 27.2 | 8.6 |
| 1 4 −3 | 1.3748 | 68.15 | 2 | 35.7 | 0.3 | 26.2 | 7.8 |
| 4 1 3 | 1.3729 | 68.26 | 2 | 25.7 | 0.2 | 28.8 | 9.5 |
| 4 1 −3 | 1.3649 | 68.71 | 2 | 25.7 | 0.2 | 25.0 | 7.1 |
| 3 5 0 | 1.3609 | 68.95 | 2 | 19.0 | 0.1 | 38.8 | 16.9 |
| 4 4 2 | 1.3599 | 69.01 | 2 | 21.7 | 0.1 | 41.3 | 19.1 |
| 3 4 3 | 1.3579 | 69.12 | 2 | 30.1 | 0.2 | 34.1 | 13.0 |
| 2 5 −1 | 1.3532 | 69.39 | 2 | 27.3 | 0.2 | 37.9 | 16.0 |
| 4 4 −2 | 1.3489 | 69.65 | 2 | 27.5 | 0.2 | 38.3 | 16.3 |
| 5 3 0 | 1.3480 | 69.70 | 2 | 21.6 | 0.1 | 40.1 | 17.8 |

### Limits

As a test, six supercells were drawn from the harmonic phonons' own distribution of displacements, with zero-point motion. This is the rms force that the harmonic constants miss in them, as a share of the whole, at the first of 100, 300 and 600 K where it passes 40%. The test's supercell is smaller than the phonons', and has harmonic constants of its own. A large share need not shift an element's mean frequency much.

| T (K) | All atoms of F1 | O | Cr | Ag | Ce |
| --- | --- | --- | --- | --- | --- |
| 300 | 23% | 24% | 21% | 41% | 26% |

Texture, absorption, anomalous scattering and diffuse scattering are left out. Each ordering is periodic, so lines that come only from its order would be weaker, broader or absent in a disordered sample. The neutron pattern is the nuclei's alone, with no magnetic lines. For Ag in F1 41% of the rms force isn't harmonic at 300 K, so that element's motion is rough from there. No separate long-range electric term is added to the phonons, so the splitting of longitudinal from transverse optical modes is missing at Γ and rough near it.

DFT did not finish relaxing F1, so its peaks' angles, and their shifts in the learned potential's cell, are for a cell that isn't at DFT's minimum.

